# Simulated properties of KY6AgAuBr21, polymorph F2 (part 1 of 5)

The nominal charges in KY6AgAuBr21 are K +1, Y +3, Ag +1, Au +1 and Br -1. A structure search gave the polymorphs and their orderings their names. “The learned potential” is the interatomic potential of that search. PET-MAD and PET-OMat are open learned potentials, and are named wherever they're used. These logs supplement a report on the compound, whose other calculations supply the inputs that aren't derived here.

F2-1, one ordering of polymorph F2, as relaxed in r²SCAN+rVV10 with no U, in fractional coordinates:
P1; a 10.933, b 12.224, c 15.737, α 82.0, β 83.6, γ 75.7
K 0.104 0.067 0.061
K 0.887 0.259 0.259
Y 0.224 0.357 0.136
Y 0.782 0.302 0.529
Y 0.364 0.255 0.892
Y 0.643 0.399 0.767
Y 0.211 0.688 0.475
Y 0.787 0.644 0.849
Y 0.359 0.600 0.231
Y 0.641 0.724 0.091
Y 0.213 0.007 0.801
Y 0.774 0.966 0.179
Y 0.355 0.926 0.562
Y 0.633 0.065 0.426
Ag 0.961 0.874 0.929
Ag 0.093 0.406 0.363
Au 0.998 0.504 0.514
Au 0.992 0.659 0.652
Br 0.820 0.856 0.801
Br 0.982 0.099 0.880
Br 0.031 0.533 0.784
Br 0.205 0.791 0.863
Br 0.749 0.080 0.573
Br 0.881 0.309 0.682
Br 0.342 0.373 0.286
Br 0.456 0.260 0.052
Br 0.642 0.297 0.388
Br 0.544 0.390 0.611
Br 0.268 0.574 0.079
Br 0.125 0.336 0.983
Br 0.394 0.474 0.835
Br 0.614 0.179 0.826
Br 0.807 0.172 0.102
Br 0.993 0.475 0.210
Br 0.001 0.849 0.105
Br 0.186 0.156 0.219
Br 0.758 0.417 0.909
Br 0.879 0.634 0.011
Br 0.330 0.703 0.618
Br 0.450 0.608 0.388
Br 0.667 0.621 0.706
Br 0.547 0.714 0.936
Br 0.243 0.907 0.415
Br 0.119 0.679 0.316
Br 0.389 0.813 0.160
Br 0.608 0.510 0.166
Br 0.786 0.533 0.468
Br 0.960 0.797 0.525
Br 0.014 0.223 0.443
Br 0.223 0.455 0.536
Br 0.731 0.750 0.244
Br 0.873 0.990 0.334
Br 0.355 0.026 0.938
Br 0.456 0.933 0.714
Br 0.657 0.947 0.035
Br 0.541 0.064 0.268
Br 0.248 0.236 0.750
Br 0.118 0.013 0.643
Br 0.386 0.143 0.495
Br 0.603 0.848 0.487
K has 6 Br at 3.10–3.40 Å; Y has 6 Br at 2.71–2.90 Å; Ag has 3 or 4 Br at 2.70–2.81 Å; Au has 2 Br at 2.42–2.44 Å.
By those neighbours, the K polyhedra share edges with one another and form isolated groups; the Y polyhedra share edges with one another and form chains; no two Ag share an anion; no two Au share an anion. All the bonds between cations and anions together form sheets.

A calculation below may use another cell or other axes, or relax the structure again.

## Charges and bonding of KY6AgAuBr21 in polymorph F2

Values are weighted means over 2 orderings of this polymorph, ordering F2-1 (P1) (68%) and ordering F2-2 (P1) (32%), which together stand for 100% of its weight at 300 K. Each one's share includes the orderings that it stands for, which have no DFT of their own.

Bader's analysis divides space at the surfaces across which the electron density has no gradient, so that each nucleus has a basin. The basins were found in the density of all electrons, rebuilt from the projector-augmented waves, with the weights of Yu and Trinkle in critic2. The smooth valence density was then added up in them, since a grid can't resolve the cusps at the nuclei.

### Ordering F2-1 (P1)

The cell has 60 atoms, and these vectors in Å, which fix the axes x, y and z and all fractional coordinates: a₁ = (10.9330, -0.0430, 0.0378); a₂ = (3.0732, 11.8318, 0.0160); a₃ = (1.7049, 1.8060, 15.5399). The density is that of r²SCAN+rVV10 in VASP at 600 eV, on a 2×2×1 mesh of k-points, and is tabulated on a grid of 192×216×270 points.

```
       N       E                     dE             d eps       ncg     rms          rms(c)
DAV:   1    -0.105401362597E+04   -0.10540E+04   -0.11675E+01  3416   0.112E+01    0.581E+00
DAV:   2    -0.105389923336E+04    0.11439E+00   -0.10871E+00  4424   0.415E+00    0.314E+00
DAV:   3    -0.105385480574E+04    0.44428E-01   -0.45717E-01  4392   0.279E+00    0.255E+00
DAV:   4    -0.105385790714E+04   -0.31014E-02   -0.68365E-02  4072   0.829E-01    0.244E+00
DAV:   5    -0.105385525468E+04    0.26525E-02   -0.22729E-02  4080   0.154E+00    0.122E+00
DAV:   6    -0.105385815200E+04   -0.28973E-02   -0.46843E-02  4480   0.931E-01    0.902E-01
DAV:   7    -0.105385334556E+04    0.48064E-02   -0.10538E-02  4232   0.968E-01    0.783E-01
DAV:   8    -0.105385338761E+04   -0.42048E-04   -0.11755E-02  4528   0.397E-01    0.355E-01
DAV:   9    -0.105385357103E+04   -0.18343E-03   -0.84647E-04  4216   0.112E-01    0.215E-01
DAV:  10    -0.105385355409E+04    0.16946E-04   -0.30726E-04  3688   0.157E-01    0.100E-01
DAV:  11    -0.105385357823E+04   -0.24138E-04   -0.26862E-04  3912   0.584E-02    0.180E-02
DAV:  12    -0.105385358204E+04   -0.38158E-05   -0.17996E-05  1928   0.329E-02
   1 F= -.10538536E+04 E0= -.10538536E+04  d E =-.667037E-33
```

This is critic2's table, with the atoms in order of atomic number. Volumes are in bohr³, each of 0.14818 Å³. The last column has the valence electrons in each basin, and the columns cp, ncp and mult, which label the sites, aren't used. Nor are Pop and Lap, the sums of the whole density and its Laplacian, which the cusps spoil.

```
* Integrated atomic properties
# Integrable properties 1 to 4
# Id   cp   ncp   Name  Z   mult     Volume            Pop             Lap          electrons
  1    1    1      K    19  --   1.43589968E+02  1.77724949E+01 -2.82900301E-01  8.17028232E+00
  2    2    2      K    19  --   1.43025624E+02  1.90244500E+01  5.54937032E-01  8.16995339E+00
  3    3    3      Br   35  --   2.87639438E+02  3.53014248E+01 -1.76612335E+00  7.62472623E+00
  4    4    4      Br   35  --   2.67183090E+02  3.41789032E+01 -1.65660624E-02  7.66417406E+00
  5    5    5      Br   35  --   2.55378743E+02  3.56013152E+01 -2.90557567E-01  7.43231928E+00
  6    6    6      Br   35  --   2.90487024E+02  3.61473453E+01  3.48805337E-01  7.63510089E+00
  7    7    7      Br   35  --   2.86459818E+02  3.50989724E+01 -5.24095662E-01  7.68926995E+00
  8    8    8      Br   35  --   2.64127343E+02  3.69800759E+01  3.68639442E-01  7.68213975E+00
  9    9    9      Br   35  --   2.38637469E+02  3.42615468E+01 -3.10454959E-01  7.66348818E+00
  10   10   10     Br   35  --   2.76037691E+02  3.50397562E+01 -1.34303738E-01  7.69903319E+00
  11   11   11     Br   35  --   2.59268731E+02  3.51628194E+01  5.37854624E-01  7.72054490E+00
  12   12   12     Br   35  --   2.68807889E+02  3.47675487E+01  4.20568641E-01  7.69649754E+00
  13   13   13     Br   35  --   2.76031182E+02  3.45697903E+01  5.18058920E-01  7.68933699E+00
  14   14   14     Br   35  --   2.75317304E+02  3.44716152E+01  3.93332891E-01  7.71660000E+00
  15   15   15     Br   35  --   2.82683200E+02  3.41807858E+01  2.27734136E+00  7.68468657E+00
  16   16   16     Br   35  --   2.83836033E+02  3.68963353E+01  3.65883087E-01  7.68071273E+00
  17   17   17     Br   35  --   2.94231935E+02  3.58849648E+01 -8.63736140E-03  7.72305595E+00
  18   18   18     Br   35  --   2.59080800E+02  3.42364976E+01  2.99133537E-01  7.64793003E+00
  19   19   19     Br   35  --   2.64690782E+02  3.44517740E+01 -5.46271261E-01  7.67264763E+00
  20   20   20     Br   35  --   2.93722389E+02  3.49979644E+01 -1.35759620E-01  7.72426385E+00
  21   21   21     Br   35  --   2.81869049E+02  3.44577075E+01 -6.44338456E-01  7.69536976E+00
  22   22   22     Br   35  --   2.55609852E+02  3.77598248E+01  1.10312105E+00  7.69110643E+00
  23   23   23     Br   35  --   2.69612325E+02  3.55012782E+01  8.58811819E-01  7.68420512E+00
  24   24   24     Br   35  --   2.66925375E+02  3.43251371E+01  2.18173911E-01  7.69438764E+00
  25   25   25     Br   35  --   2.67351793E+02  3.77151244E+01 -1.38281608E+00  7.69265692E+00
  26   26   26     Br   35  --   2.68630637E+02  3.72153564E+01 -4.38924520E-02  7.68953689E+00
  27   27   27     Br   35  --   2.82831463E+02  3.62957266E+01 -3.43656559E-01  7.69201904E+00
  28   28   28     Br   35  --   2.58577893E+02  3.50620748E+01 -2.08393566E+00  7.68936785E+00
  29   29   29     Br   35  --   2.94893800E+02  3.47331887E+01  2.72924966E-01  7.69809295E+00
  30   30   30     Br   35  --   2.92669937E+02  3.64636458E+01 -5.11429525E-01  7.70331370E+00
  31   31   31     Br   35  --   2.59305820E+02  3.66024098E+01 -3.83537716E-01  7.43348091E+00
  32   32   32     Br   35  --   2.42641614E+02  3.48463872E+01 -9.88791621E-01  7.41780257E+00
  33   33   33     Br   35  --   2.59664557E+02  3.43750914E+01 -7.20754223E-02  7.63787098E+00
  34   34   34     Br   35  --   2.43651492E+02  3.52950261E+01 -5.81019135E-01  7.40849987E+00
  35   35   35     Br   35  --   2.80077147E+02  3.70191918E+01  8.10069781E-01  7.70105866E+00
  36   36   36     Br   35  --   2.76117010E+02  3.47284589E+01  1.44422081E-01  7.72397605E+00
  37   37   37     Br   35  --   2.58832048E+02  3.48072700E+01  1.52530700E+00  7.71779652E+00
  38   38   38     Br   35  --   2.79244321E+02  3.42350478E+01 -3.32512949E-02  7.69551817E+00
  39   39   39     Br   35  --   2.52244121E+02  3.44185019E+01  8.41547156E-02  7.68663107E+00
  40   40   40     Br   35  --   2.76306274E+02  3.48606667E+01 -4.16426935E-02  7.69982293E+00
  41   41   41     Br   35  --   2.83870213E+02  3.44053060E+01 -5.03968803E-02  7.70356223E+00
  42   42   42     Br   35  --   2.79353886E+02  3.42410867E+01 -4.87897649E-01  7.69177402E+00
  43   43   43     Br   35  --   2.79104832E+02  3.56086984E+01 -1.86491973E-01  7.68821208E+00
  44   44   44     Br   35  --   2.79668884E+02  3.45230877E+01  2.03025966E-01  7.68818419E+00
  45   45   45     Y    39  --   1.00151319E+02  4.28583239E+01 -9.46479744E-01  8.92823634E+00
  46   46   46     Y    39  --   1.00524262E+02  3.73392761E+01  8.34027380E-01  8.92432100E+00
  47   47   47     Y    39  --   1.01099414E+02  4.42797175E+01 -2.94608709E+00  8.92104391E+00
  48   48   48     Y    39  --   1.00424661E+02  3.59837937E+01 -5.33179706E-01  8.92476490E+00
  49   49   49     Y    39  --   9.93856402E+01  3.54808131E+01 -5.90017651E-02  8.92751883E+00
  50   50   50     Y    39  --   1.00351031E+02  4.15952752E+01  1.60958632E+00  8.92775518E+00
  51   51   51     Y    39  --   1.00256069E+02  3.56273794E+01 -2.03531536E-01  8.92223607E+00
  52   52   52     Y    39  --   1.00195411E+02  3.54700079E+01 -1.12453590E-01  8.92368723E+00
  53   53   53     Y    39  --   1.00819558E+02  3.55520593E+01  2.13682666E-02  8.93149127E+00
  54   54   54     Y    39  --   1.00388635E+02  3.57948444E+01  7.06234389E-02  8.92881393E+00
  55   55   55     Y    39  --   1.00158457E+02  3.79824072E+01 -3.49089144E-01  8.92482223E+00
  56   56   56     Y    39  --   1.01159116E+02  3.64859302E+01 -6.02558349E-01  8.91968856E+00
  57   57   57     Ag   47  --   1.51138582E+02  4.49533114E+01  5.24131339E-02  1.84925957E+01
  58   58   58     Ag   47  --   1.46329695E+02  4.85064116E+01  1.31260560E+00  1.85126553E+01
  59   59   59     Au   79  --   1.75226841E+02  7.73584261E+01  8.93205893E-01  1.88421638E+01
  60   60   60     Au   79  --   1.96524575E+02  7.54989871E+01  1.50482773E+00  1.88371961E+01
------------------------------------------------------------------------------------------------
  Sum                            1.35734241E+04  2.21928864E+03  5.42828005E-11  5.20000000E+02
```

critic2 took 68.9 s, reading the grids included, with 16 threads (AMD EPYC).

The basins hold 520.000 of the cell's 520 valence electrons, and fill 2011.37 of its 2011.37 Å³. An atom's charge is the valence count that the calculation gives it, less the electrons N in its basin. Its radius is that of a sphere of the basin's volume.

| Site | Atoms | Fractional position | Valence | N | Charge (e) | Volume (Å³) | Radius (Å) |
| --- | --- | --- | --- | --- | --- | --- | --- |
| K1 | 1 | 0.104 0.067 0.061 | 9 | 8.170 | +0.830 | 21.28 | 1.72 |
| K2 | 1 | 0.887 0.259 0.259 | 9 | 8.170 | +0.830 | 21.19 | 1.72 |
| Y1 | 1 | 0.224 0.357 0.136 | 11 | 8.928 | +2.072 | 14.84 | 1.52 |
| Y2 | 1 | 0.782 0.302 0.529 | 11 | 8.924 | +2.076 | 14.90 | 1.53 |
| Y3 | 1 | 0.364 0.255 0.892 | 11 | 8.921 | +2.079 | 14.98 | 1.53 |
| Y4 | 1 | 0.643 0.399 0.767 | 11 | 8.925 | +2.075 | 14.88 | 1.53 |
| Y5 | 1 | 0.211 0.688 0.475 | 11 | 8.928 | +2.072 | 14.73 | 1.52 |
| Y6 | 1 | 0.787 0.644 0.849 | 11 | 8.928 | +2.072 | 14.87 | 1.53 |
| Y7 | 1 | 0.359 0.600 0.231 | 11 | 8.922 | +2.078 | 14.86 | 1.53 |
| Y8 | 1 | 0.641 0.724 0.091 | 11 | 8.924 | +2.076 | 14.85 | 1.52 |
| Y9 | 1 | 0.213 0.007 0.801 | 11 | 8.931 | +2.069 | 14.94 | 1.53 |
| Y10 | 1 | 0.774 0.966 0.179 | 11 | 8.929 | +2.071 | 14.88 | 1.53 |
| Y11 | 1 | 0.355 0.926 0.562 | 11 | 8.925 | +2.075 | 14.84 | 1.52 |
| Y12 | 1 | 0.633 0.065 0.426 | 11 | 8.920 | +2.080 | 14.99 | 1.53 |
| Ag1 | 1 | 0.961 0.874 0.929 | 19 | 18.493 | +0.507 | 22.40 | 1.75 |
| Ag2 | 1 | 0.093 0.406 0.363 | 19 | 18.513 | +0.487 | 21.68 | 1.73 |
| Au1 | 1 | 0.998 0.504 0.514 | 19 | 18.842 | +0.158 | 25.97 | 1.84 |
| Au2 | 1 | 0.992 0.659 0.652 | 19 | 18.837 | +0.163 | 29.12 | 1.91 |
| Br1 | 1 | 0.820 0.856 0.801 | 7 | 7.625 | -0.625 | 42.62 | 2.17 |
| Br2 | 1 | 0.982 0.099 0.880 | 7 | 7.664 | -0.664 | 39.59 | 2.11 |
| Br3 | 1 | 0.031 0.533 0.784 | 7 | 7.432 | -0.432 | 37.84 | 2.08 |
| Br4 | 1 | 0.205 0.791 0.863 | 7 | 7.635 | -0.635 | 43.05 | 2.17 |
| Br5 | 1 | 0.749 0.080 0.573 | 7 | 7.689 | -0.689 | 42.45 | 2.16 |
| Br6 | 1 | 0.881 0.309 0.682 | 7 | 7.682 | -0.682 | 39.14 | 2.11 |
| Br7 | 1 | 0.342 0.373 0.286 | 7 | 7.663 | -0.663 | 35.36 | 2.04 |
| Br8 | 1 | 0.456 0.260 0.052 | 7 | 7.699 | -0.699 | 40.90 | 2.14 |
| Br9 | 1 | 0.642 0.297 0.388 | 7 | 7.721 | -0.721 | 38.42 | 2.09 |
| Br10 | 1 | 0.544 0.390 0.611 | 7 | 7.697 | -0.697 | 39.83 | 2.12 |
| Br11 | 1 | 0.268 0.574 0.079 | 7 | 7.689 | -0.689 | 40.90 | 2.14 |
| Br12 | 1 | 0.125 0.336 0.983 | 7 | 7.717 | -0.717 | 40.80 | 2.14 |
| Br13 | 1 | 0.394 0.474 0.835 | 7 | 7.685 | -0.685 | 41.89 | 2.15 |
| Br14 | 1 | 0.614 0.179 0.826 | 7 | 7.681 | -0.681 | 42.06 | 2.16 |
| Br15 | 1 | 0.807 0.172 0.102 | 7 | 7.723 | -0.723 | 43.60 | 2.18 |
| Br16 | 1 | 0.993 0.475 0.210 | 7 | 7.648 | -0.648 | 38.39 | 2.09 |
| Br17 | 1 | 0.001 0.849 0.105 | 7 | 7.673 | -0.673 | 39.22 | 2.11 |
| Br18 | 1 | 0.186 0.156 0.219 | 7 | 7.724 | -0.724 | 43.53 | 2.18 |
| Br19 | 1 | 0.758 0.417 0.909 | 7 | 7.695 | -0.695 | 41.77 | 2.15 |
| Br20 | 1 | 0.879 0.634 0.011 | 7 | 7.691 | -0.691 | 37.88 | 2.08 |
| Br21 | 1 | 0.330 0.703 0.618 | 7 | 7.684 | -0.684 | 39.95 | 2.12 |
| Br22 | 1 | 0.450 0.608 0.388 | 7 | 7.694 | -0.694 | 39.55 | 2.11 |
| Br23 | 1 | 0.667 0.621 0.706 | 7 | 7.693 | -0.693 | 39.62 | 2.11 |
| Br24 | 1 | 0.547 0.714 0.936 | 7 | 7.689 | -0.689 | 39.81 | 2.12 |
| Br25 | 1 | 0.243 0.907 0.415 | 7 | 7.692 | -0.692 | 41.91 | 2.15 |
| Br26 | 1 | 0.119 0.679 0.316 | 7 | 7.689 | -0.689 | 38.32 | 2.09 |
| Br27 | 1 | 0.389 0.813 0.160 | 7 | 7.698 | -0.698 | 43.70 | 2.19 |
| Br28 | 1 | 0.608 0.510 0.166 | 7 | 7.703 | -0.703 | 43.37 | 2.18 |
| Br29 | 1 | 0.786 0.533 0.468 | 7 | 7.434 | -0.434 | 38.43 | 2.09 |
| Br30 | 1 | 0.960 0.797 0.525 | 7 | 7.418 | -0.418 | 35.96 | 2.05 |
| Br31 | 1 | 0.014 0.223 0.443 | 7 | 7.638 | -0.638 | 38.48 | 2.09 |
| Br32 | 1 | 0.223 0.455 0.536 | 7 | 7.409 | -0.409 | 36.11 | 2.05 |
| Br33 | 1 | 0.731 0.750 0.244 | 7 | 7.701 | -0.701 | 41.50 | 2.15 |
| Br34 | 1 | 0.873 0.990 0.334 | 7 | 7.724 | -0.724 | 40.92 | 2.14 |
| Br35 | 1 | 0.355 0.026 0.938 | 7 | 7.718 | -0.718 | 38.35 | 2.09 |
| Br36 | 1 | 0.456 0.933 0.714 | 7 | 7.696 | -0.696 | 41.38 | 2.15 |
| Br37 | 1 | 0.657 0.947 0.035 | 7 | 7.687 | -0.687 | 37.38 | 2.07 |
| Br38 | 1 | 0.541 0.064 0.268 | 7 | 7.700 | -0.700 | 40.94 | 2.14 |
| Br39 | 1 | 0.248 0.236 0.750 | 7 | 7.704 | -0.704 | 42.07 | 2.16 |
| Br40 | 1 | 0.118 0.013 0.643 | 7 | 7.692 | -0.692 | 41.40 | 2.15 |
| Br41 | 1 | 0.386 0.143 0.495 | 7 | 7.688 | -0.688 | 41.36 | 2.15 |
| Br42 | 1 | 0.603 0.848 0.487 | 7 | 7.688 | -0.688 | 41.44 | 2.15 |

For an error bar the charges were found again in r²SCAN with lighter settings: 500 eV, a 1×1×1 mesh, a grid of 160×180×216 points and no rVV10.

```
* Integrated atomic properties
# Integrable properties 1 to 4
# Id   cp   ncp   Name  Z   mult     Volume            Pop             Lap          electrons
  1    1    1      K    19  --   1.43769657E+02  1.86592837E+01 -2.96010885E-01  8.16880582E+00
  2    2    2      K    19  --   1.43188236E+02  1.81166335E+01  2.63640764E-01  8.16838419E+00
  3    3    3      Br   35  --   2.87582737E+02  4.08803792E+01 -2.00566446E+00  7.62512258E+00
  4    4    4      Br   35  --   2.67152808E+02  4.50389796E+01  2.14466285E+00  7.66460843E+00
  5    5    5      Br   35  --   2.55388061E+02  3.62308848E+01 -4.28731971E-01  7.43261970E+00
  6    6    6      Br   35  --   2.90585576E+02  3.42592210E+01 -6.33467838E-01  7.63568362E+00
  7    7    7      Br   35  --   2.86423752E+02  3.46083000E+01  2.55384009E-01  7.68903367E+00
  8    8    8      Br   35  --   2.63995548E+02  3.47277979E+01 -8.06622264E-02  7.68173192E+00
  9    9    9      Br   35  --   2.38642603E+02  3.68436152E+01  5.51175913E-01  7.66349486E+00
  10   10   10     Br   35  --   2.75866646E+02  3.73770457E+01  1.17937378E+00  7.69853136E+00
  11   11   11     Br   35  --   2.59232816E+02  3.45036680E+01  1.46401877E-01  7.72053313E+00
  12   12   12     Br   35  --   2.68603494E+02  3.95004863E+01 -2.22538119E-01  7.69630973E+00
  13   13   13     Br   35  --   2.75980870E+02  3.70363652E+01 -3.67311344E-01  7.68910125E+00
  14   14   14     Br   35  --   2.75250352E+02  3.42469467E+01 -9.35766880E-02  7.71634994E+00
  15   15   15     Br   35  --   2.82757916E+02  3.42008972E+01  3.91516206E-01  7.68436828E+00
  16   16   16     Br   35  --   2.83938303E+02  3.41512558E+01 -2.38694708E-01  7.68033174E+00
  17   17   17     Br   35  --   2.94196965E+02  4.90756030E+01 -9.70106336E-01  7.72404954E+00
  18   18   18     Br   35  --   2.59037015E+02  3.42781537E+01  1.11225318E-01  7.64894739E+00
  19   19   19     Br   35  --   2.64574664E+02  3.48195725E+01  8.09405009E-01  7.67308012E+00
  20   20   20     Br   35  --   2.93688666E+02  3.77628286E+01 -6.53247470E-02  7.72531211E+00
  21   21   21     Br   35  --   2.81857178E+02  3.42164059E+01 -4.52538174E-01  7.69519387E+00
  22   22   22     Br   35  --   2.55532074E+02  3.44046483E+01  7.30048258E-02  7.69048756E+00
  23   23   23     Br   35  --   2.69612583E+02  3.41279751E+01  1.63770435E+00  7.68407039E+00
  24   24   24     Br   35  --   2.66759219E+02  3.44996936E+01  1.06132116E-01  7.69394335E+00
  25   25   25     Br   35  --   2.67352912E+02  3.41613588E+01  8.81056596E-01  7.69240836E+00
  26   26   26     Br   35  --   2.68485407E+02  3.41454712E+01 -3.76642209E-02  7.68895327E+00
  27   27   27     Br   35  --   2.82812493E+02  3.45518086E+01  5.87542227E-01  7.69192111E+00
  28   28   28     Br   35  --   2.58464579E+02  3.71198048E+01  1.99936300E+00  7.68896747E+00
  29   29   29     Br   35  --   2.94979534E+02  3.41250137E+01 -6.69463942E-01  7.69775075E+00
  30   30   30     Br   35  --   2.92765913E+02  3.50356942E+01 -5.97720836E-01  7.70324179E+00
  31   31   31     Br   35  --   2.59490582E+02  3.88097935E+01 -5.70600711E-01  7.43483191E+00
  32   32   32     Br   35  --   2.42863021E+02  3.38324084E+01 -1.51897147E-01  7.41837844E+00
  33   33   33     Br   35  --   2.59694266E+02  3.53469940E+01 -6.32393107E-01  7.63867847E+00
  34   34   34     Br   35  --   2.43742928E+02  3.43719977E+01  3.80499970E-01  7.40984139E+00
  35   35   35     Br   35  --   2.80035843E+02  4.11872039E+01 -1.09469888E+00  7.70094679E+00
  36   36   36     Br   35  --   2.76035543E+02  3.48671321E+01 -9.55854873E-02  7.72403454E+00
  37   37   37     Br   35  --   2.58801797E+02  3.42101570E+01  1.09308956E+00  7.71759967E+00
  38   38   38     Br   35  --   2.79045008E+02  5.21816194E+01  3.47006911E-01  7.69498756E+00
  39   39   39     Br   35  --   2.52302712E+02  3.41099931E+01  4.24604326E-01  7.68702844E+00
  40   40   40     Br   35  --   2.76146663E+02  3.44099206E+01 -3.46356335E-01  7.69943078E+00
  41   41   41     Br   35  --   2.83851121E+02  3.44963674E+01 -3.84202636E-01  7.70340208E+00
  42   42   42     Br   35  --   2.79200227E+02  3.66032575E+01 -1.39419768E-01  7.69101379E+00
  43   43   43     Br   35  --   2.79267578E+02  3.53361977E+01  1.94480532E-01  7.68857116E+00
  44   44   44     Br   35  --   2.79757183E+02  3.46502552E+01  3.91719524E-01  7.68806623E+00
  45   45   45     Y    39  --   1.00246640E+02  3.53553047E+01 -9.75312302E-02  8.92930078E+00
  46   46   46     Y    39  --   1.00695478E+02  3.53909511E+01  1.55231682E-01  8.92541357E+00
  47   47   47     Y    39  --   1.01263006E+02  3.57413230E+01 -1.00157464E+00  8.92233693E+00
  48   48   48     Y    39  --   1.00592644E+02  3.55897379E+01 -4.78562056E-01  8.92609424E+00
  49   49   49     Y    39  --   9.95045986E+01  3.53050655E+01 -2.92269168E-01  8.92832719E+00
  50   50   50     Y    39  --   1.00477047E+02  3.68278853E+01  2.05111122E+00  8.92895533E+00
  51   51   51     Y    39  --   1.00356760E+02  3.62516104E+01 -1.25795963E-01  8.92314077E+00
  52   52   52     Y    39  --   1.00297706E+02  3.52970709E+01  4.63508202E-02  8.92460759E+00
  53   53   53     Y    39  --   1.00983603E+02  3.77712686E+01  1.15888213E+00  8.93291219E+00
  54   54   54     Y    39  --   1.00502443E+02  3.59014451E+01  1.25786934E-01  8.92985876E+00
  55   55   55     Y    39  --   1.00289417E+02  3.54781747E+01 -5.41637164E-01  8.92542400E+00
  56   56   56     Y    39  --   1.01302720E+02  3.62027851E+01 -1.43875752E-01  8.92083171E+00
  57   57   57     Ag   47  --   1.51003703E+02  4.52634411E+01 -2.00900764E+00  1.84900319E+01
  58   58   58     Ag   47  --   1.46008853E+02  4.49381614E+01 -6.74400938E-01  1.85087871E+01
  59   59   59     Au   79  --   1.75188318E+02  7.62765254E+01 -1.58097611E-01  1.88393187E+01
  60   60   60     Au   79  --   1.95998076E+02  7.55062231E+01 -1.40896971E+00  1.88345105E+01
------------------------------------------------------------------------------------------------
  Sum                            1.35734241E+04  2.24021606E+03  9.61297708E-12  5.20000000E+02
```

critic2 took 32.3 s, reading the grids included, with 16 threads (Intel(R) Xeon(R) Processor @ 2.80GHz).

Then they were found with those settings in the hybrid HSE06.

```
       N       E                     dE             d eps       ncg     rms          rms(c)
DAV:   1    -0.301271825490E+03   -0.30127E+03   -0.77242E+00   864   0.128E+01    0.745E+00
DAV:   2    -0.301382906211E+03   -0.11108E+00   -0.83595E-01   960   0.238E+00    0.616E+00
DAV:   3    -0.301377971459E+03    0.49348E-02   -0.48756E-02  1168   0.103E+00    0.460E+00
DAV:   4    -0.301370547059E+03    0.74244E-02   -0.17192E-02   976   0.780E-01    0.328E+00
DAV:   5    -0.301368760013E+03    0.17870E-02   -0.83627E-03   656   0.445E-01    0.238E+00
DAV:   6    -0.301368877545E+03   -0.11753E-03   -0.93669E-03   704   0.289E-01    0.179E+00
DAV:   7    -0.301369116299E+03   -0.23875E-03   -0.22233E-03   528   0.190E-01    0.145E+00
DAV:   8    -0.301369306317E+03   -0.19002E-03   -0.12969E-03   416   0.209E-01    0.103E+00
DAV:   9    -0.301369491744E+03   -0.18543E-03   -0.11570E-03   416   0.190E-01    0.864E-01
DAV:  10    -0.301369669197E+03   -0.17745E-03   -0.10192E-03   416   0.184E-01    0.595E-01
DAV:  11    -0.301369814755E+03   -0.14556E-03   -0.81646E-04   416   0.175E-01    0.508E-01
DAV:  12    -0.301369935800E+03   -0.12104E-03   -0.70216E-04   416   0.154E-01    0.358E-01
DAV:  13    -0.301370028611E+03   -0.92811E-04   -0.54330E-04   416   0.143E-01    0.296E-01
DAV:  14    -0.301370100260E+03   -0.71649E-04   -0.44084E-04   416   0.125E-01
   1 F= -.30137010E+03 E0= -.30137010E+03  d E =-.361381E-16
```

```
* Integrated atomic properties
# Integrable properties 1 to 4
# Id   cp   ncp   Name  Z   mult     Volume            Pop             Lap          electrons
  1    1    1      K    19  --   1.43884475E+02  1.86610030E+01 -2.72867591E-01  8.16953215E+00
  2    2    2      K    19  --   1.43300039E+02  1.81181959E+01  2.01662054E-01  8.16921846E+00
  3    3    3      Br   35  --   2.88093920E+02  4.08871929E+01 -1.93135233E+00  7.63219910E+00
  4    4    4      Br   35  --   2.67273293E+02  4.50428233E+01  1.94631908E+00  7.66782166E+00
  5    5    5      Br   35  --   2.55949862E+02  3.62405501E+01 -4.54675768E-01  7.44246134E+00
  6    6    6      Br   35  --   2.90954408E+02  3.42645148E+01 -6.30077386E-01  7.64108392E+00
  7    7    7      Br   35  --   2.86508666E+02  3.46137117E+01  2.38342165E-01  7.69454619E+00
  8    8    8      Br   35  --   2.64274511E+02  3.47340822E+01 -1.02505616E-01  7.68806665E+00
  9    9    9      Br   35  --   2.38730183E+02  3.68458573E+01  5.33237656E-01  7.66610313E+00
  10   10   10     Br   35  --   2.75929387E+02  3.73821062E+01  1.08496862E+00  7.70338126E+00
  11   11   11     Br   35  --   2.59150120E+02  3.45066827E+01  1.19491318E-01  7.72338249E+00
  12   12   12     Br   35  --   2.68628857E+02  3.95052797E+01 -2.55435863E-01  7.70139442E+00
  13   13   13     Br   35  --   2.76104888E+02  3.70414200E+01 -3.63378680E-01  7.69448707E+00
  14   14   14     Br   35  --   2.75273710E+02  3.42510299E+01 -8.43817712E-02  7.71975117E+00
  15   15   15     Br   35  --   2.82848550E+02  3.42060078E+01  3.35782862E-01  7.68990282E+00
  16   16   16     Br   35  --   2.84105518E+02  3.41568600E+01 -2.48972586E-01  7.68605971E+00
  17   17   17     Br   35  --   2.94180640E+02  4.90802284E+01 -9.63063503E-01  7.72746582E+00
  18   18   18     Br   35  --   2.59076175E+02  3.42801316E+01  1.03698495E-01  7.65091247E+00
  19   19   19     Br   35  --   2.64627854E+02  3.48232417E+01  8.45060584E-01  7.67612160E+00
  20   20   20     Br   35  --   2.93744760E+02  3.77676201E+01 -3.64040168E-02  7.72901619E+00
  21   21   21     Br   35  --   2.81947892E+02  3.42217799E+01 -4.34778225E-01  7.70061223E+00
  22   22   22     Br   35  --   2.55746400E+02  3.44100905E+01  5.63110090E-02  7.69598907E+00
  23   23   23     Br   35  --   2.69879871E+02  3.41337345E+01  1.83769612E+00  7.69037225E+00
  24   24   24     Br   35  --   2.66774619E+02  3.45046427E+01  5.29790854E-02  7.69951207E+00
  25   25   25     Br   35  --   2.67661073E+02  3.41672156E+01  7.85621024E-01  7.69872205E+00
  26   26   26     Br   35  --   2.68519557E+02  3.41505997E+01 -3.25806415E-02  7.69439529E+00
  27   27   27     Br   35  --   2.82918462E+02  3.45570948E+01  5.68309861E-01  7.69748692E+00
  28   28   28     Br   35  --   2.58770977E+02  3.71256860E+01  2.32881004E+00  7.69535100E+00
  29   29   29     Br   35  --   2.95204840E+02  3.41298775E+01 -6.27133097E-01  7.70293516E+00
  30   30   30     Br   35  --   2.92967790E+02  3.50402721E+01 -5.47310378E-01  7.70818513E+00
  31   31   31     Br   35  --   2.60088937E+02  3.88182075E+01 -6.27286198E-01  7.44368492E+00
  32   32   32     Br   35  --   2.43381852E+02  3.38413990E+01 -7.18130657E-01  7.42764830E+00
  33   33   33     Br   35  --   2.59922102E+02  3.53507666E+01 -3.99928601E-01  7.64247608E+00
  34   34   34     Br   35  --   2.44311120E+02  3.43795942E+01  4.48904520E-01  7.41793024E+00
  35   35   35     Br   35  --   2.80126319E+02  4.11918409E+01 -1.16345315E+00  7.70599584E+00
  36   36   36     Br   35  --   2.76060436E+02  3.48710909E+01 -4.75769797E-02  7.72738591E+00
  37   37   37     Br   35  --   2.58712184E+02  3.42133530E+01  1.03583273E+00  7.72027662E+00
  38   38   38     Br   35  --   2.79115721E+02  5.21865463E+01  3.71865857E-01  7.70005319E+00
  39   39   39     Br   35  --   2.52493637E+02  3.41155495E+01  3.74337532E-01  7.69241780E+00
  40   40   40     Br   35  --   2.76216566E+02  3.44150532E+01 -3.17309510E-01  7.70442167E+00
  41   41   41     Br   35  --   2.83914825E+02  3.45015550E+01 -2.90444288E-01  7.70853156E+00
  42   42   42     Br   35  --   2.79400762E+02  3.66086536E+01 -3.82419307E-01  7.69637239E+00
  43   43   43     Br   35  --   2.79496338E+02  3.53416371E+01  1.93489411E-01  7.69436133E+00
  44   44   44     Br   35  --   2.79858859E+02  3.46553015E+01  3.63559041E-01  7.69364670E+00
  45   45   45     Y    39  --   1.00015901E+02  3.53394715E+01 -9.96092756E-02  8.91327948E+00
  46   46   46     Y    39  --   1.00448999E+02  3.53745636E+01  1.89632720E-01  8.90893168E+00
  47   47   47     Y    39  --   1.01032683E+02  3.57253720E+01 -9.15636037E-01  8.90631373E+00
  48   48   48     Y    39  --   1.00368732E+02  3.55740341E+01 -4.72033414E-01  8.91033710E+00
  49   49   49     Y    39  --   9.92495679E+01  3.52882548E+01 -2.78584821E-01  8.91155761E+00
  50   50   50     Y    39  --   1.00217050E+02  3.68114394E+01  1.99631015E+00  8.91240565E+00
  51   51   51     Y    39  --   1.00125936E+02  3.62356177E+01 -8.94028636E-02  8.90718962E+00
  52   52   52     Y    39  --   1.00064525E+02  3.52810355E+01  3.57669438E-02  8.90857598E+00
  53   53   53     Y    39  --   1.00737238E+02  3.77549285E+01  1.34125811E+00  8.91629166E+00
  54   54   54     Y    39  --   1.00275596E+02  3.58857478E+01  1.41019827E-01  8.91394248E+00
  55   55   55     Y    39  --   1.00069785E+02  3.54626175E+01 -4.53062647E-01  8.90981069E+00
  56   56   56     Y    39  --   1.01068993E+02  3.61867571E+01 -9.88526942E-02  8.90478659E+00
  57   57   57     Ag   47  --   1.50077301E+02  4.52650748E+01 -1.72723626E+00  1.84911901E+01
  58   58   58     Ag   47  --   1.45040753E+02  4.49377498E+01 -1.05741535E+00  1.85074015E+01
  59   59   59     Au   79  --   1.74070850E+02  7.62625123E+01  1.50105292E-01  1.88262511E+01
  60   60   60     Au   79  --   1.94429200E+02  7.54910140E+01 -1.55707261E+00  1.88200636E+01
------------------------------------------------------------------------------------------------
  Sum                            1.35734241E+04  2.24021627E+03 -1.94162464E-11  5.20000000E+02
```

The error bar is the root of the sum of the squares of the two changes in each element's mean. It covers the settings and the choice between these two functionals, and not the choice of how to divide space.

| Element | First run (e) | Lighter settings (e) | HSE06 (e) | ± |
| --- | --- | --- | --- | --- |
| K | +0.830 | +0.831 | +0.831 | 0.002 |
| Y | +2.075 | +2.074 | +2.090 | 0.016 |
| Ag | +0.497 | +0.501 | +0.501 | 0.003 |
| Au | +0.160 | +0.163 | +0.177 | 0.014 |
| Br | -0.664 | -0.664 | -0.669 | 0.005 |

Hirshfeld's rule divides space otherwise. It shares the density at each point among the atoms in proportion to their free, neutral densities, and usually gives smaller charges. Here it was applied to the smooth valence density of the first run.

```
* Integrated atomic properties
# Integrable properties 1 to 4
# Id   cp   ncp   Name  Z   mult     Volume            Pop             Lap          electrons
  1    1    1      K    19  --   2.57806085E+02  1.84380240E+01  1.45898583E+00  8.81761791E+00
  2    2    2      K    19  --   2.56854727E+02  1.96939858E+01  1.48015163E+00  8.82123501E+00
  3    3    3      Br   35  --   2.40053137E+02  3.48621769E+01 -7.33035840E-01  7.19734455E+00
  4    4    4      Br   35  --   2.18687104E+02  3.36899619E+01 -8.68405357E-01  7.18856314E+00
  5    5    5      Br   35  --   2.23383859E+02  3.52516995E+01 -4.68170141E-01  7.09498979E+00
  6    6    6      Br   35  --   2.39913240E+02  3.57047848E+01 -7.51767167E-01  7.20435291E+00
  7    7    7      Br   35  --   2.33010189E+02  3.45333121E+01 -1.09944533E+00  7.13870347E+00
  8    8    8      Br   35  --   2.15584384E+02  3.64123310E+01 -1.10792125E+00  7.12995870E+00
  9    9    9      Br   35  --   1.95048993E+02  3.36886777E+01 -1.04678116E+00  7.10685725E+00
  10   10   10     Br   35  --   2.21335599E+02  3.44640544E+01 -1.13268677E+00  7.13869385E+00
  11   11   11     Br   35  --   2.04013424E+02  3.45601354E+01 -1.19351667E+00  7.13460830E+00
  12   12   12     Br   35  --   2.19036456E+02  3.42058175E+01 -1.09901995E+00  7.15002472E+00
  13   13   13     Br   35  --   2.25017531E+02  3.40033198E+01 -1.09472571E+00  7.13828714E+00
  14   14   14     Br   35  --   2.13867492E+02  3.38540212E+01 -1.22588327E+00  7.11523203E+00
  15   15   15     Br   35  --   2.30214771E+02  3.36137889E+01 -1.09104229E+00  7.13311540E+00
  16   16   16     Br   35  --   2.31392879E+02  3.63296552E+01 -1.10472036E+00  7.12951869E+00
  17   17   17     Br   35  --   2.30117891E+02  3.53618942E+01 -1.01776652E+00  7.21409295E+00
  18   18   18     Br   35  --   2.09919711E+02  3.37520056E+01 -8.35643970E-01  7.17728170E+00
  19   19   19     Br   35  --   2.11199868E+02  3.39550447E+01 -8.95278306E-01  7.18945995E+00
  20   20   20     Br   35  --   2.29876056E+02  3.44734504E+01 -1.01659358E+00  7.21372727E+00
  21   21   21     Br   35  --   2.28057398E+02  3.38943236E+01 -1.09474765E+00  7.14704884E+00
  22   22   22     Br   35  --   2.05864856E+02  3.71799997E+01 -1.13663229E+00  7.12701620E+00
  23   23   23     Br   35  --   2.20303336E+02  3.49344013E+01 -1.09885295E+00  7.13290023E+00
  24   24   24     Br   35  --   2.17786470E+02  3.37643867E+01 -1.09734248E+00  7.14878529E+00
  25   25   25     Br   35  --   2.17337491E+02  3.71492737E+01 -1.11017597E+00  7.14205843E+00
  26   26   26     Br   35  --   2.18629773E+02  3.66474090E+01 -1.11953662E+00  7.13712694E+00
  27   27   27     Br   35  --   2.29505843E+02  3.57304241E+01 -1.10634094E+00  7.14195504E+00
  28   28   28     Br   35  --   2.09547433E+02  3.44873660E+01 -1.11184113E+00  7.13014758E+00
  29   29   29     Br   35  --   2.30550786E+02  3.41394991E+01 -1.18116756E+00  7.12013909E+00
  30   30   30     Br   35  --   2.28933362E+02  3.58695432E+01 -1.19236125E+00  7.12490785E+00
  31   31   31     Br   35  --   2.25260857E+02  3.62477902E+01 -4.84740410E-01  7.09071157E+00
  32   32   32     Br   35  --   2.14667448E+02  3.45017450E+01 -4.47802351E-01  7.08592142E+00
  33   33   33     Br   35  --   2.13462681E+02  3.38949855E+01 -8.29752088E-01  7.17141148E+00
  34   34   34     Br   35  --   2.16671076E+02  3.49531303E+01 -4.36061661E-01  7.07882850E+00
  35   35   35     Br   35  --   2.28361761E+02  3.64570991E+01 -1.09907958E+00  7.15398531E+00
  36   36   36     Br   35  --   2.13883263E+02  3.41115601E+01 -1.22870707E+00  7.12309231E+00
  37   37   37     Br   35  --   2.03700549E+02  3.42015491E+01 -1.19920297E+00  7.12904193E+00
  38   38   38     Br   35  --   2.27445801E+02  3.36689715E+01 -1.10207865E+00  7.14471014E+00
  39   39   39     Br   35  --   2.04839515E+02  3.38379758E+01 -1.12909407E+00  7.12220290E+00
  40   40   40     Br   35  --   2.21685453E+02  3.42867368E+01 -1.13080040E+00  7.14116078E+00
  41   41   41     Br   35  --   2.30030707E+02  3.38489236E+01 -1.08219361E+00  7.16168720E+00
  42   42   42     Br   35  --   2.25509936E+02  3.36678546E+01 -1.11710101E+00  7.13410496E+00
  43   43   43     Br   35  --   2.26396070E+02  3.50446694E+01 -1.10231805E+00  7.13953568E+00
  44   44   44     Br   35  --   2.27738774E+02  3.39595982E+01 -1.08954545E+00  7.14001147E+00
  45   45   45     Y    39  --   2.50720489E+02  4.45688623E+01  3.34070790E+00  1.05933005E+01
  46   46   46     Y    39  --   2.52314840E+02  3.90593055E+01  3.41592340E+00  1.05986621E+01
  47   47   47     Y    39  --   2.58078054E+02  4.59768220E+01  3.30425479E+00  1.05727639E+01
  48   48   48     Y    39  --   2.57531787E+02  3.76895734E+01  3.34105881E+00  1.05844894E+01
  49   49   49     Y    39  --   2.41083858E+02  3.72241891E+01  3.53576558E+00  1.06247625E+01
  50   50   50     Y    39  --   2.53968130E+02  4.33276810E+01  3.46549718E+00  1.06141877E+01
  51   51   51     Y    39  --   2.51351175E+02  3.73322444E+01  3.33180255E+00  1.05809774E+01
  52   52   52     Y    39  --   2.49744893E+02  3.71727735E+01  3.33734725E+00  1.05802967E+01
  53   53   53     Y    39  --   2.57837226E+02  3.72687959E+01  3.37353673E+00  1.06029395E+01
  54   54   54     Y    39  --   2.54951568E+02  3.75026037E+01  3.32694966E+00  1.05910490E+01
  55   55   55     Y    39  --   2.58673802E+02  3.96888275E+01  3.32675449E+00  1.05851218E+01
  56   56   56     Y    39  --   2.56568192E+02  3.81833058E+01  3.31435678E+00  1.05717203E+01
  57   57   57     Ag   47  --   1.84754770E+02  4.52583245E+01  1.22454157E-01  1.87874144E+01
  58   58   58     Ag   47  --   1.73998672E+02  4.87978701E+01  1.28624071E-01  1.87943579E+01
  59   59   59     Au   79  --   1.78598907E+02  7.73804023E+01 -5.27086313E-01  1.88564952E+01
  60   60   60     Au   79  --   2.00743661E+02  7.55297012E+01 -5.67204631E-01  1.88593062E+01
------------------------------------------------------------------------------------------------
  Sum                            1.35734241E+04  2.21928864E+03  5.98186944E-10  5.20000000E+02
```

critic2 took 79.0 s, reading the grids included, with 16 threads (AMD EPYC).

| Element | Valence | Mean N | Hirshfeld charge (e) | Bader charge (e) |
| --- | --- | --- | --- | --- |
| K | 9 | 8.819 | +0.181 | +0.830 |
| Y | 11 | 10.592 | +0.408 | +2.075 |
| Ag | 19 | 18.791 | +0.209 | +0.497 |
| Au | 19 | 18.858 | +0.142 | +0.160 |
| Br | 7 | 7.142 | -0.142 | -0.664 |

The nominal charges are oxidation states that were assumed with the composition, and not calculated, so they need not be this structure's. Against them the mean Bader charges are K +0.83 for +1 (83%), Y +2.07 for +3 (69%), Ag +0.50 for +1 (50%), Au +0.16 for +1 (16%) and Br -0.66 for -1 (66%).

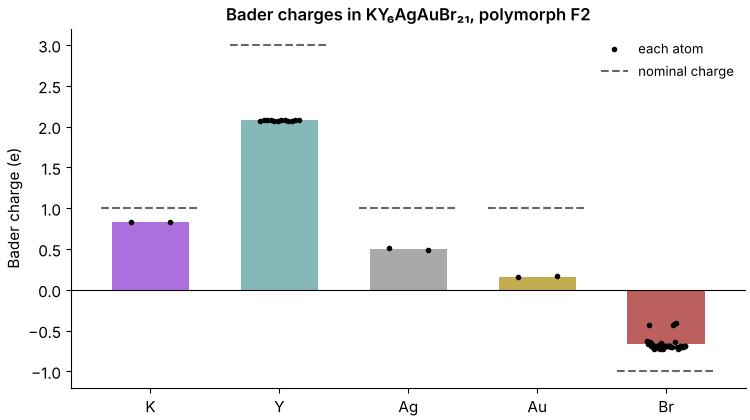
Ordering F2-1 (P1). The Bader charge of each atom (dots) and each element's mean (bars), with the assumed nominal charges (dashed).

Neighbours are pairs with no third atom in the sphere that they span, and within 1.2 times either atom's nearest distance, with each distance scaled by the two covalent radii. A contact with under a fifth of the density of the densest one between the same elements is left out, as is one whose line dips twice. Along each pair's straight line the density of all electrons was interpolated, and its least value found. That lies close to the bond critical point of an unbent bond. It is low where closed shells touch, and higher where electrons are shared. Its place divides the distance into two radii.

| Pair | Distance (Å) | In the cell | Least density (e/Å³) | First radius (Å) | Second radius (Å) |
| --- | --- | --- | --- | --- | --- |
| Au2–Br30 | 2.418 | 1 | 0.627 | 1.18 | 1.23 |
| Au2–Br3 | 2.421 | 1 | 0.624 | 1.19 | 1.23 |
| Au1–Br32 | 2.436 | 1 | 0.608 | 1.22 | 1.22 |
| Au1–Br29 | 2.439 | 1 | 0.604 | 1.20 | 1.24 |
| Y6–Br1 | 2.705 | 1 | 0.345 | 1.27 | 1.43 |
| Y9–Br4 | 2.707 | 1 | 0.344 | 1.27 | 1.43 |
| Y10–Br15 | 2.716 | 1 | 0.334 | 1.28 | 1.44 |
| Y1–Br18 | 2.721 | 1 | 0.331 | 1.28 | 1.44 |
| Y9–Br2 | 2.732 | 1 | 0.326 | 1.28 | 1.45 |
| Y4–Br19 | 2.749 | 1 | 0.312 | 1.29 | 1.46 |
| Y2–Br31 | 2.756 | 1 | 0.310 | 1.30 | 1.46 |
| Y10–Br17 | 2.758 | 1 | 0.309 | 1.30 | 1.46 |
| Y11–Br36 | 2.760 | 1 | 0.306 | 1.30 | 1.46 |
| Y2–Br6 | 2.762 | 1 | 0.304 | 1.30 | 1.46 |
| Y3–Br39 | 2.763 | 1 | 0.304 | 1.30 | 1.46 |
| Y7–Br27 | 2.770 | 1 | 0.298 | 1.30 | 1.47 |
| Y5–Br21 | 2.772 | 1 | 0.298 | 1.30 | 1.47 |
| Y8–Br24 | 2.772 | 1 | 0.298 | 1.30 | 1.47 |
| Y12–Br42 | 2.772 | 1 | 0.297 | 1.30 | 1.47 |
| Y7–Br11 | 2.778 | 1 | 0.294 | 1.31 | 1.47 |
| Y8–Br37 | 2.783 | 1 | 0.291 | 1.31 | 1.47 |
| Y12–Br38 | 2.783 | 1 | 0.292 | 1.31 | 1.47 |
| Y3–Br14 | 2.784 | 1 | 0.290 | 1.28 | 1.50 |
| Y1–Br16 | 2.785 | 1 | 0.292 | 1.28 | 1.50 |
| Y11–Br40 | 2.785 | 1 | 0.289 | 1.31 | 1.48 |
| Y12–Br41 | 2.787 | 1 | 0.288 | 1.31 | 1.48 |
| Y3–Br13 | 2.788 | 1 | 0.287 | 1.31 | 1.48 |
| Y7–Br22 | 2.791 | 1 | 0.287 | 1.31 | 1.48 |
| Y10–Br37 | 2.792 | 1 | 0.283 | 1.31 | 1.48 |
| Y8–Br33 | 2.793 | 1 | 0.285 | 1.31 | 1.48 |
| Y8–Br20 | 2.796 | 1 | 0.282 | 1.29 | 1.51 |
| Y9–Br40 | 2.796 | 1 | 0.279 | 1.29 | 1.51 |
| Y4–Br14 | 2.797 | 1 | 0.282 | 1.29 | 1.51 |
| Y6–Br23 | 2.797 | 1 | 0.280 | 1.29 | 1.51 |
| Y1–Br8 | 2.798 | 1 | 0.282 | 1.32 | 1.48 |
| Y4–Br13 | 2.798 | 1 | 0.281 | 1.29 | 1.51 |
| Y2–Br10 | 2.799 | 1 | 0.282 | 1.32 | 1.48 |
| Y11–Br25 | 2.799 | 1 | 0.280 | 1.32 | 1.48 |
| Y11–Br41 | 2.805 | 1 | 0.276 | 1.29 | 1.51 |
| Y12–Br5 | 2.807 | 1 | 0.278 | 1.29 | 1.52 |
| Y2–Br5 | 2.808 | 1 | 0.276 | 1.29 | 1.52 |
| Y4–Br10 | 2.808 | 1 | 0.275 | 1.32 | 1.49 |
| Y7–Br26 | 2.808 | 1 | 0.275 | 1.32 | 1.49 |
| Y5–Br30 | 2.809 | 1 | 0.277 | 1.29 | 1.52 |
| Y5–Br25 | 2.810 | 1 | 0.277 | 1.29 | 1.52 |
| Y8–Br28 | 2.812 | 1 | 0.272 | 1.32 | 1.49 |
| Y7–Br28 | 2.814 | 1 | 0.271 | 1.32 | 1.49 |
| Y11–Br21 | 2.815 | 1 | 0.270 | 1.32 | 1.49 |
| Y3–Br8 | 2.816 | 1 | 0.272 | 1.32 | 1.49 |
| Y4–Br23 | 2.816 | 1 | 0.271 | 1.32 | 1.49 |
| Y1–Br11 | 2.818 | 1 | 0.270 | 1.32 | 1.49 |
| Y3–Br35 | 2.818 | 1 | 0.269 | 1.30 | 1.52 |
| Y1–Br12 | 2.819 | 1 | 0.268 | 1.30 | 1.52 |
| Y6–Br20 | 2.821 | 1 | 0.267 | 1.30 | 1.52 |
| Y6–Br24 | 2.821 | 1 | 0.268 | 1.30 | 1.52 |
| Y11–Br42 | 2.822 | 1 | 0.266 | 1.33 | 1.50 |
| Y5–Br26 | 2.824 | 1 | 0.267 | 1.30 | 1.52 |
| Y6–Br3 | 2.827 | 1 | 0.267 | 1.30 | 1.53 |
| Y4–Br6 | 2.829 | 1 | 0.262 | 1.30 | 1.53 |
| Y5–Br22 | 2.829 | 1 | 0.264 | 1.30 | 1.53 |
| Y10–Br33 | 2.833 | 1 | 0.262 | 1.33 | 1.50 |
| Y7–Br7 | 2.839 | 1 | 0.259 | 1.31 | 1.53 |
| Y10–Br38 | 2.839 | 1 | 0.258 | 1.31 | 1.53 |
| Y12–Br9 | 2.844 | 1 | 0.254 | 1.31 | 1.54 |
| Y8–Br27 | 2.845 | 1 | 0.253 | 1.31 | 1.54 |
| Y2–Br9 | 2.846 | 1 | 0.253 | 1.31 | 1.54 |
| Y5–Br32 | 2.848 | 1 | 0.256 | 1.31 | 1.54 |
| Y12–Br34 | 2.848 | 1 | 0.253 | 1.31 | 1.54 |
| Y9–Br36 | 2.849 | 1 | 0.252 | 1.34 | 1.51 |
| Y9–Br35 | 2.856 | 1 | 0.245 | 1.31 | 1.54 |
| Y10–Br34 | 2.857 | 1 | 0.246 | 1.31 | 1.54 |
| Y2–Br29 | 2.862 | 1 | 0.250 | 1.32 | 1.55 |
| Y3–Br12 | 2.863 | 1 | 0.244 | 1.32 | 1.55 |
| Y1–Br7 | 2.865 | 1 | 0.242 | 1.32 | 1.55 |
| Y6–Br19 | 2.880 | 1 | 0.239 | 1.32 | 1.56 |
| Y9–Br39 | 2.905 | 1 | 0.225 | 1.34 | 1.57 |
| Ag2–Au1 | 2.792 | 1 | 0.275 | 1.34 | 1.45 |
| Ag2–Br16 | 2.703 | 1 | 0.308 | 1.30 | 1.41 |
| Ag2–Br31 | 2.704 | 1 | 0.304 | 1.30 | 1.41 |
| Ag1–Br1 | 2.741 | 1 | 0.280 | 1.32 | 1.43 |
| Ag1–Br4 | 2.747 | 1 | 0.280 | 1.32 | 1.43 |
| Ag2–Br7 | 2.804 | 1 | 0.248 | 1.35 | 1.46 |
| Ag1–Br17 | 2.808 | 1 | 0.245 | 1.35 | 1.46 |
| Ag1–Br2 | 2.814 | 1 | 0.246 | 1.35 | 1.46 |
| Au1–Au2 | 3.062 | 1 | 0.194 | 1.53 | 1.53 |
| K2–Br15 | 3.103 | 1 | 0.108 | 1.43 | 1.68 |
| K1–Br17 | 3.108 | 1 | 0.107 | 1.43 | 1.68 |
| K2–Br16 | 3.110 | 1 | 0.107 | 1.43 | 1.68 |
| K1–Br18 | 3.138 | 1 | 0.100 | 1.44 | 1.69 |
| K1–Br35 | 3.149 | 1 | 0.097 | 1.45 | 1.70 |
| K2–Br9 | 3.151 | 1 | 0.096 | 1.45 | 1.70 |
| K1–Br15 | 3.220 | 1 | 0.086 | 1.48 | 1.74 |
| K1–Br2 | 3.221 | 1 | 0.085 | 1.48 | 1.74 |
| K2–Br18 | 3.233 | 1 | 0.083 | 1.49 | 1.75 |
| K2–Br31 | 3.278 | 1 | 0.076 | 1.51 | 1.77 |
| K2–Br34 | 3.369 | 1 | 0.061 | 1.52 | 1.85 |
| K1–Br12 | 3.398 | 1 | 0.058 | 1.53 | 1.87 |
| Y5–Au2 | 3.499 | 1 | 0.086 | 1.57 | 1.92 |
| Y5–Au1 | 3.563 | 1 | 0.077 | 1.57 | 2.00 |
| Y6–Au2 | 3.625 | 1 | 0.075 | 1.59 | 2.03 |
| Y1–Ag2 | 3.763 | 1 | 0.066 | 1.73 | 2.03 |
| Y9–Ag1 | 3.790 | 1 | 0.076 | 1.78 | 2.01 |
| K2–Ag2 | 3.836 | 1 | 0.033 | 1.73 | 2.11 |
| K1–Ag1 | 4.036 | 1 | 0.029 | 1.78 | 2.26 |
| K1–K2 | 4.298 | 1 | 0.018 | 2.15 | 2.15 |

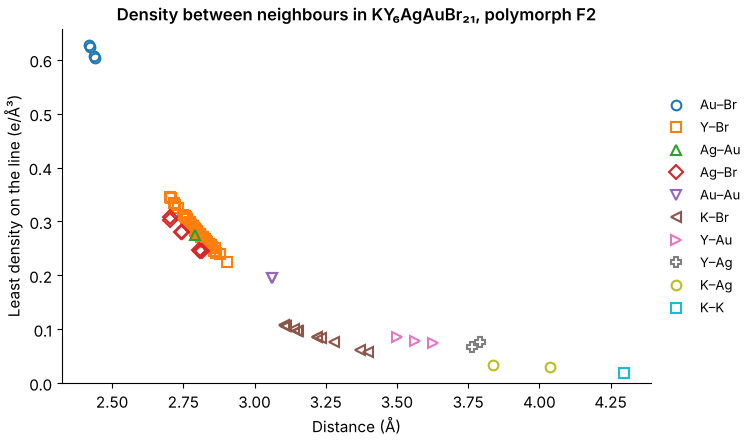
Ordering F2-1 (P1). The least electron density on the straight line between each pair of neighbours, against their distance.

This is the density in e/Å³ along the densest contact of each pair of elements, against the share of the way from the first atom to the second.

| Share | Au–Br, 2.42 Å | Y–Br, 2.71 Å | Ag–Au, 2.79 Å | Ag–Br, 2.70 Å | Au–Au, 3.06 Å | K–Br, 3.10 Å | Y–Au, 3.50 Å | Y–Ag, 3.79 Å | K–Ag, 3.84 Å | K–K, 4.30 Å |
| --- | --- | --- | --- | --- | --- | --- | --- | --- | --- | --- |
| 0.15 | 35.6 | 10.8 | 15.7 | 16.7 | 16 | 4.13 | 4.73 | 3.95 | 3.09 | 2.4 |
| 0.20 | 13.8 | 4.4 | 8.11 | 9.11 | 6.6 | 2.62 | 2.35 | 1.77 | 1.39 | 0.882 |
| 0.25 | 6.66 | 2.6 | 3.45 | 4 | 2.73 | 1.33 | 0.999 | 0.664 | 0.529 | 0.286 |
| 0.30 | 3.16 | 1.42 | 1.47 | 1.71 | 1.2 | 0.612 | 0.391 | 0.249 | 0.193 | 0.0946 |
| 0.35 | 1.59 | 0.752 | 0.694 | 0.794 | 0.581 | 0.281 | 0.168 | 0.12 | 0.0767 | 0.0379 |
| 0.40 | 0.93 | 0.449 | 0.39 | 0.438 | 0.323 | 0.147 | 0.0981 | 0.0848 | 0.0404 | 0.0226 |
| 0.45 | 0.681 | 0.35 | 0.287 | 0.32 | 0.22 | 0.109 | 0.0858 | 0.0764 | 0.0328 | 0.019 |
| 0.50 | 0.627 | 0.363 | 0.282 | 0.316 | 0.194 | 0.124 | 0.0974 | 0.0766 | 0.0369 | 0.0184 |
| 0.55 | 0.689 | 0.451 | 0.355 | 0.387 | 0.23 | 0.183 | 0.129 | 0.0835 | 0.0496 | 0.0191 |
| 0.60 | 0.84 | 0.611 | 0.541 | 0.533 | 0.343 | 0.295 | 0.194 | 0.104 | 0.0757 | 0.0227 |
| 0.65 | 1.08 | 0.855 | 0.949 | 0.769 | 0.611 | 0.484 | 0.327 | 0.159 | 0.136 | 0.0379 |
| 0.70 | 1.44 | 1.2 | 1.86 | 1.12 | 1.23 | 0.788 | 0.648 | 0.309 | 0.285 | 0.0943 |
| 0.75 | 2.31 | 1.75 | 3.98 | 1.69 | 2.76 | 1.25 | 1.5 | 0.782 | 0.734 | 0.285 |
| 0.80 | 6 | 3.6 | 8.87 | 3.58 | 6.6 | 2.18 | 3.98 | 2.38 | 2.25 | 0.881 |
| 0.85 | 24.3 | 14.4 | 20.9 | 14.5 | 15.9 | 7.31 | 11 | 7.7 | 7.38 | 2.4 |

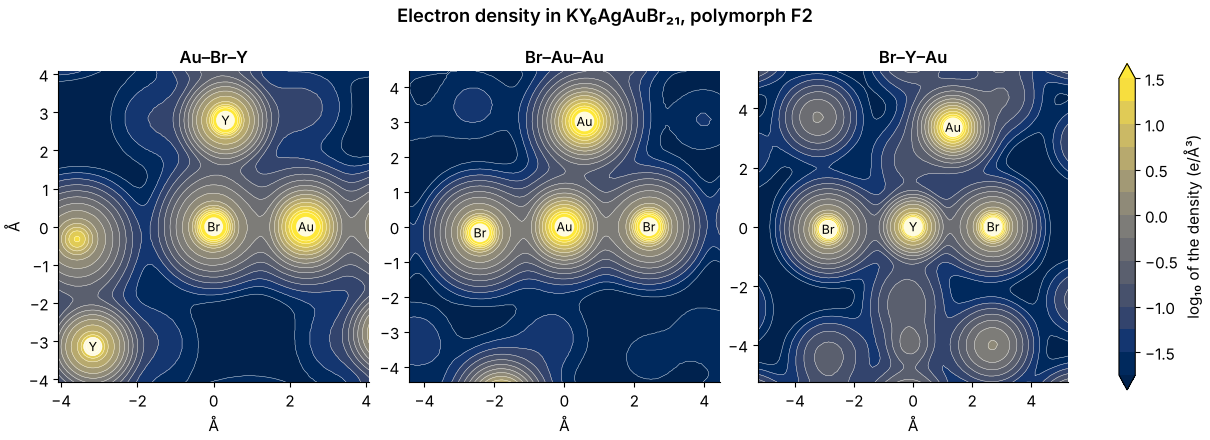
Ordering F2-1 (P1). The density of all electrons in planes through Au–Br–Y, Br–Au–Au and Br–Y–Au, with contours a quarter of a decade apart. Atoms within 0.35 Å of a plane are labelled.

The electron localisation function, ELF, is near 1 where electrons pair, 0.5 in a uniform gas, and near 0 between closed shells. It was found from the smooth valence orbitals on a grid of 70×80×96 points, so it is only qualitative near a nucleus, and means nothing inside the cores. These are its values along the same lines.

| Share | Au–Br | Y–Br | Ag–Au | Ag–Br | Au–Au | K–Br | Y–Au | Y–Ag | K–Ag | K–K |
| --- | --- | --- | --- | --- | --- | --- | --- | --- | --- | --- |
| 0.25 | 0.56 | 0.68 | 0.55 | 0.57 | 0.53 | 0.85 | 0.64 | 0.48 | 0.77 | 0.63 |
| 0.30 | 0.45 | 0.60 | 0.41 | 0.43 | 0.43 | 0.75 | 0.38 | 0.17 | 0.44 | 0.19 |
| 0.35 | 0.32 | 0.43 | 0.26 | 0.26 | 0.33 | 0.40 | 0.10 | 0.04 | 0.08 | 0.02 |
| 0.40 | 0.23 | 0.25 | 0.16 | 0.14 | 0.24 | 0.09 | 0.04 | 0.04 | 0.02 | 0.01 |
| 0.45 | 0.24 | 0.20 | 0.13 | 0.13 | 0.16 | 0.04 | 0.07 | 0.06 | 0.02 | 0.01 |
| 0.50 | 0.39 | 0.37 | 0.18 | 0.24 | 0.14 | 0.15 | 0.14 | 0.07 | 0.03 | 0.01 |
| 0.55 | 0.61 | 0.66 | 0.28 | 0.51 | 0.20 | 0.50 | 0.21 | 0.08 | 0.06 | 0.01 |
| 0.60 | 0.76 | 0.81 | 0.35 | 0.74 | 0.29 | 0.77 | 0.26 | 0.09 | 0.09 | 0.01 |
| 0.65 | 0.81 | 0.86 | 0.41 | 0.83 | 0.37 | 0.85 | 0.29 | 0.11 | 0.13 | 0.02 |
| 0.70 | 0.81 | 0.87 | 0.48 | 0.85 | 0.45 | 0.88 | 0.34 | 0.18 | 0.20 | 0.18 |
| 0.75 | 0.77 | 0.84 | 0.55 | 0.84 | 0.53 | 0.88 | 0.45 | 0.32 | 0.32 | 0.63 |

| Pair | Mean ELF where the density is least |
| --- | --- |
| Au–Br | 0.36 |
| Y–Br | 0.19 |
| Ag–Au | 0.15 |
| Ag–Br | 0.15 |
| Au–Au | 0.14 |
| K–Br | 0.04 |
| Y–Au | 0.06 |
| Y–Ag | 0.06 |
| K–Ag | 0.02 |
| K–K | 0.01 |

Its maxima above 0.6 that lie over 0.45 Å from every nucleus mark bonding pairs, lone pairs, or the closed outer shell of an anion or a cation. One this close to a heavy atom can lie inside its core. In a void with almost no density the function is unreliable. Those over 0.5 Å beyond the nearest atom's covalent radius aren't listed. This is the highest beside each site.

| Nearest site | ELF | Fractional position | Distance (Å) | Next nearest | Its distance (Å) |
| --- | --- | --- | --- | --- | --- |
| Br29 | 0.92 | 0.743 0.588 0.490 | 0.81 | Au1 | 2.78 |
| Br3 | 0.92 | 0.043 0.462 0.771 | 0.88 | Au2 | 2.81 |
| Br30 | 0.92 | 0.900 0.788 0.500 | 0.85 | Au2 | 2.81 |
| Br32 | 0.92 | 0.229 0.425 0.583 | 0.79 | Au1 | 2.75 |
| Br7 | 0.91 | 0.400 0.325 0.312 | 0.85 | Br9 | 2.95 |
| Br16 | 0.91 | 0.971 0.550 0.198 | 0.89 | Ag2 | 3.16 |
| Br12 | 0.91 | 0.071 0.388 0.958 | 0.83 | Br3 | 3.07 |
| Br35 | 0.91 | 0.414 0.975 0.948 | 0.79 | Br37 | 3.04 |
| Br9 | 0.91 | 0.571 0.338 0.385 | 0.81 | Br7 | 3.01 |
| Br26 | 0.91 | 0.057 0.712 0.292 | 0.81 | Br17 | 3.22 |
| Br34 | 0.91 | 0.929 0.938 0.354 | 0.82 | Br30 | 2.99 |
| Br5 | 0.91 | 0.800 0.025 0.594 | 0.82 | Br30 | 3.17 |
| Br14 | 0.90 | 0.671 0.138 0.854 | 0.84 | Y4 | 3.25 |
| Br24 | 0.90 | 0.500 0.775 0.917 | 0.83 | Br35 | 3.13 |
| Br13 | 0.90 | 0.343 0.512 0.802 | 0.82 | Y3 | 3.23 |
| Br6 | 0.90 | 0.943 0.262 0.698 | 0.81 | Br2 | 3.26 |
| Br31 | 0.90 | 0.071 0.175 0.469 | 0.84 | Ag2 | 3.12 |
| Br17 | 0.90 | 0.029 0.775 0.115 | 0.88 | Ag1 | 3.09 |
| Br20 | 0.90 | 0.929 0.575 0.031 | 0.84 | Br16 | 2.99 |
| Br37 | 0.90 | 0.600 0.000 0.021 | 0.81 | Br35 | 3.03 |
| Br42 | 0.90 | 0.657 0.800 0.510 | 0.81 | Y12 | 3.28 |
| Br21 | 0.90 | 0.300 0.688 0.667 | 0.82 | Y5 | 3.27 |
| Br8 | 0.90 | 0.500 0.200 0.073 | 0.82 | Br37 | 3.25 |
| Br41 | 0.90 | 0.371 0.188 0.531 | 0.82 | Y11 | 3.21 |
| Br23 | 0.90 | 0.614 0.675 0.688 | 0.81 | Y6 | 3.26 |
| Br25 | 0.90 | 0.171 0.950 0.406 | 0.85 | Y5 | 3.18 |
| Br40 | 0.90 | 0.071 0.075 0.625 | 0.83 | Br31 | 3.20 |
| Br22 | 0.90 | 0.500 0.650 0.385 | 0.82 | Y7 | 3.22 |
| Br11 | 0.90 | 0.214 0.625 0.052 | 0.84 | Br17 | 3.27 |
| Br36 | 0.90 | 0.500 0.875 0.740 | 0.83 | Y9 | 3.26 |
| Br38 | 0.90 | 0.471 0.050 0.271 | 0.82 | Br18 | 3.21 |
| Br19 | 0.90 | 0.829 0.375 0.917 | 0.82 | Y4 | 3.21 |
| Br39 | 0.90 | 0.186 0.288 0.729 | 0.86 | Br3 | 3.23 |
| Br27 | 0.90 | 0.400 0.850 0.198 | 0.83 | Y8 | 3.14 |
| Br28 | 0.90 | 0.614 0.462 0.135 | 0.78 | Y7 | 3.22 |
| Br1 | 0.90 | 0.757 0.912 0.802 | 0.84 | Ag1 | 3.07 |
| Br33 | 0.90 | 0.786 0.700 0.271 | 0.84 | Br16 | 3.29 |
| Br10 | 0.90 | 0.500 0.450 0.594 | 0.80 | Y4 | 3.20 |
| Br4 | 0.90 | 0.257 0.750 0.896 | 0.83 | Br24 | 3.21 |
| Br2 | 0.90 | 0.914 0.138 0.865 | 0.81 | Ag1 | 3.18 |
| Br18 | 0.90 | 0.229 0.125 0.260 | 0.83 | Y1 | 3.20 |
| Br15 | 0.90 | 0.771 0.212 0.062 | 0.81 | Br19 | 3.21 |
| K2 | 0.88 | 0.914 0.262 0.219 | 0.67 | Br15 | 2.77 |
| K1 | 0.88 | 0.157 0.025 0.073 | 0.69 | Br35 | 2.86 |
| Y9 | 0.75 | 0.171 0.988 0.792 | 0.61 | Br40 | 2.44 |
| Y1 | 0.74 | 0.257 0.350 0.167 | 0.62 | Br7 | 2.27 |
| Y10 | 0.74 | 0.814 0.962 0.208 | 0.66 | Br34 | 2.24 |
| Y8 | 0.74 | 0.586 0.750 0.104 | 0.63 | Br27 | 2.22 |
| Y6 | 0.74 | 0.814 0.650 0.875 | 0.56 | Br20 | 2.29 |
| Y2 | 0.74 | 0.771 0.300 0.490 | 0.65 | Br9 | 2.26 |
| Y12 | 0.74 | 0.629 0.112 0.406 | 0.61 | Br9 | 2.28 |
| Y5 | 0.74 | 0.271 0.675 0.469 | 0.64 | Br22 | 2.25 |
| Y7 | 0.74 | 0.357 0.550 0.250 | 0.65 | Br7 | 2.21 |
| Y4 | 0.74 | 0.700 0.375 0.760 | 0.62 | Br6 | 2.25 |
| Y3 | 0.74 | 0.314 0.288 0.896 | 0.59 | Br12 | 2.35 |
| Y11 | 0.73 | 0.343 0.888 0.583 | 0.58 | Br21 | 2.28 |
| Au1 | 0.64 | 0.957 0.500 0.531 | 0.50 | Br29 | 2.15 |
| Au2 | 0.64 | 0.014 0.688 0.635 | 0.50 | Br30 | 2.08 |
| Ag2 | 0.63 | 0.071 0.412 0.333 | 0.54 | Br16 | 2.17 |
| Ag1 | 0.63 | 0.971 0.912 0.917 | 0.52 | Br2 | 2.30 |

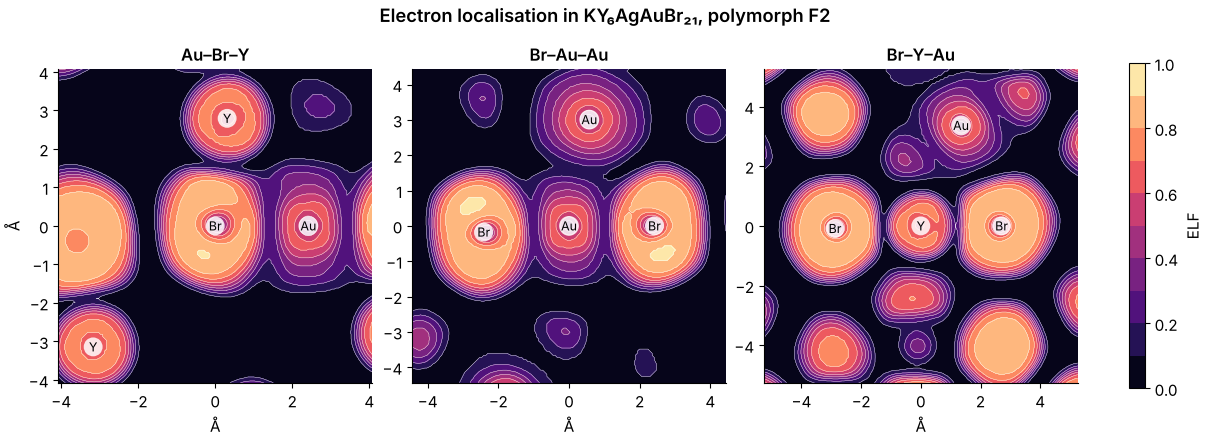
Ordering F2-1 (P1). The electron localisation function of the valence electrons in planes through Au–Br–Y, Br–Au–Au and Br–Y–Au. Atoms within 0.35 Å of a plane are labelled, and values inside their cores mean nothing. Any specks or ragged edges where the density is low are numerical noise.

VASP averages an electron's electrostatic energy in the smooth density over a small sphere round each nucleus. Between atoms of one element, a lower energy tends to bind the core electrons more tightly. It isn't a core level, which also feels exchange and correlation, and the true shape of the atom's own shells inside its sphere. So calculated core levels can split by more or less. These are VASP's values in eV, with the atoms in order of atomic number.

```
 average (electrostatic) potential at core
       1 -84.8228       2 -84.9491       3 -68.6841       4 -68.6791       5 -69.5514
       6 -68.4932       7 -69.2672       8 -69.3640       9 -69.7163      10 -69.1550
      11 -69.5648      12 -69.2156      13 -69.1977      14 -69.4889      15 -69.2579
      16 -69.2195      17 -68.6636      18 -69.0623      19 -68.8303      20 -68.7712
      21 -69.0435      22 -69.3325      23 -69.3333      24 -69.2901      25 -69.2672
      26 -69.1098      27 -69.2135      28 -69.5176      29 -69.4100      30 -69.4252
      31 -69.7493      32 -69.7815      33 -69.1488      34 -69.9087      35 -69.1261
      36 -69.5206      37 -69.3525      38 -69.0391      39 -69.2969      40 -69.1797
      41 -69.0059      42 -69.1903      43 -69.3363      44 -69.3374      45 -44.3282
      46 -44.4663      47 -44.4262      48 -44.3535      49 -44.5544      50 -44.2171
      51 -44.5503      52 -44.4270      53 -44.0407      54 -44.2057      55 -44.3616
      56 -44.5669      57 -96.8601      58 -97.5750      59 -98.3731      60 -98.0395
```

| Site | Energy at the core (eV) | Below the element's mean (eV) | Madelung potential of the Bader charges (V) | Of the nominal charges (V) |
| --- | --- | --- | --- | --- |
| K1 | -84.823 | -0.06 | -5.78 | -7.67 |
| K2 | -84.949 | +0.06 | -5.55 | -7.32 |
| Y1 | -44.328 | -0.05 | -13.25 | -19.29 |
| Y2 | -44.466 | +0.09 | -13.21 | -19.20 |
| Y3 | -44.426 | +0.05 | -13.46 | -19.66 |
| Y4 | -44.353 | -0.02 | -13.43 | -19.46 |
| Y5 | -44.554 | +0.18 | -12.78 | -18.28 |
| Y6 | -44.217 | -0.16 | -13.63 | -19.64 |
| Y7 | -44.550 | +0.18 | -12.90 | -18.68 |
| Y8 | -44.427 | +0.05 | -13.17 | -19.09 |
| Y9 | -44.041 | -0.33 | -13.85 | -20.15 |
| Y10 | -44.206 | -0.17 | -13.52 | -19.70 |
| Y11 | -44.362 | -0.01 | -13.32 | -19.32 |
| Y12 | -44.567 | +0.19 | -13.23 | -19.31 |
| Ag1 | -96.860 | -0.36 | -5.40 | -9.35 |
| Ag2 | -97.575 | +0.36 | -3.76 | -6.16 |
| Au1 | -98.373 | +0.17 | -1.22 | -5.23 |
| Au2 | -98.040 | -0.17 | -1.94 | -6.66 |
| Br1 | -68.684 | -0.56 | +4.10 | +7.22 |
| Br2 | -68.679 | -0.56 | +4.82 | +7.21 |
| Br3 | -69.551 | +0.31 | +2.77 | +7.58 |
| Br4 | -68.493 | -0.75 | +3.99 | +6.51 |
| Br5 | -69.267 | +0.03 | +6.32 | +8.92 |
| Br6 | -69.364 | +0.12 | +6.53 | +10.01 |
| Br7 | -69.716 | +0.48 | +6.93 | +10.60 |
| Br8 | -69.155 | -0.09 | +6.67 | +9.42 |
| Br9 | -69.565 | +0.32 | +7.47 | +10.02 |
| Br10 | -69.216 | -0.02 | +6.59 | +9.13 |
| Br11 | -69.198 | -0.04 | +6.47 | +9.25 |
| Br12 | -69.489 | +0.25 | +7.06 | +9.42 |
| Br13 | -69.258 | +0.02 | +6.11 | +8.65 |
| Br14 | -69.219 | -0.02 | +6.00 | +8.66 |
| Br15 | -68.664 | -0.58 | +5.64 | +7.31 |
| Br16 | -69.062 | -0.18 | +5.61 | +8.64 |
| Br17 | -68.830 | -0.41 | +5.48 | +8.07 |
| Br18 | -68.771 | -0.47 | +5.94 | +7.87 |
| Br19 | -69.043 | -0.20 | +6.18 | +8.68 |
| Br20 | -69.332 | +0.09 | +6.60 | +9.52 |
| Br21 | -69.333 | +0.09 | +6.59 | +9.75 |
| Br22 | -69.290 | +0.05 | +6.84 | +9.53 |
| Br23 | -69.267 | +0.03 | +6.51 | +9.90 |
| Br24 | -69.110 | -0.13 | +6.43 | +9.24 |
| Br25 | -69.213 | -0.03 | +6.58 | +9.31 |
| Br26 | -69.518 | +0.28 | +7.22 | +10.89 |
| Br27 | -69.410 | +0.17 | +6.90 | +9.70 |
| Br28 | -69.425 | +0.18 | +6.94 | +9.63 |
| Br29 | -69.749 | +0.51 | +3.12 | +8.16 |
| Br30 | -69.781 | +0.54 | +3.13 | +8.54 |
| Br31 | -69.149 | -0.09 | +5.45 | +8.82 |
| Br32 | -69.909 | +0.67 | +3.05 | +8.65 |
| Br33 | -69.126 | -0.11 | +6.57 | +9.27 |
| Br34 | -69.521 | +0.28 | +7.33 | +9.79 |
| Br35 | -69.353 | +0.11 | +7.09 | +9.70 |
| Br36 | -69.039 | -0.20 | +6.34 | +9.11 |
| Br37 | -69.297 | +0.06 | +6.56 | +9.61 |
| Br38 | -69.180 | -0.06 | +6.75 | +9.55 |
| Br39 | -69.006 | -0.23 | +6.17 | +8.62 |
| Br40 | -69.190 | -0.05 | +6.43 | +9.37 |
| Br41 | -69.336 | +0.10 | +6.41 | +9.20 |
| Br42 | -69.337 | +0.10 | +6.38 | +9.06 |

The Madelung potentials are Ewald sums over point charges at the other nuclei. A higher one binds electrons more tightly, but it leaves out the atom's own charge and the shapes of its neighbours, so it need not follow small shifts. Their energy, E = ½ Σ qV, is -4.31 eV per atom with the Bader charges and -9.30 with the nominal ones.

### Ordering F2-2 (P1)

The cell has 60 atoms, and these vectors in Å, which fix the axes x, y and z and all fractional coordinates: a₁ = (10.9075, -0.0536, 0.0177); a₂ = (3.0644, 11.8421, 0.0025); a₃ = (1.7704, 1.7214, 15.6069). The density is that of r²SCAN+rVV10 in VASP at 600 eV, on a 2×2×1 mesh of k-points, and is tabulated on a grid of 192×216×270 points.

```
       N       E                     dE             d eps       ncg     rms          rms(c)
DAV:   1    -0.105397649090E+04   -0.10540E+04   -0.11705E+01  3312   0.111E+01    0.558E+00
DAV:   2    -0.105387448324E+04    0.10201E+00   -0.11344E+00  4496   0.420E+00    0.314E+00
DAV:   3    -0.105382533758E+04    0.49146E-01   -0.46452E-01  4384   0.277E+00    0.252E+00
DAV:   4    -0.105382751452E+04   -0.21769E-02   -0.68251E-02  4080   0.905E-01    0.234E+00
DAV:   5    -0.105382421519E+04    0.32993E-02   -0.25616E-02  4064   0.169E+00    0.869E-01
DAV:   6    -0.105382592978E+04   -0.17146E-02   -0.36534E-02  4608   0.569E-01    0.750E-01
DAV:   7    -0.105382292441E+04    0.30054E-02   -0.63174E-03  4328   0.735E-01    0.596E-01
DAV:   8    -0.105382300377E+04   -0.79368E-04   -0.77650E-03  4472   0.357E-01    0.234E-01
DAV:   9    -0.105382311637E+04   -0.11260E-03   -0.39261E-04  3856   0.729E-02    0.107E-01
DAV:  10    -0.105382311519E+04    0.11830E-05   -0.41666E-04  3952   0.173E-01    0.273E-02
DAV:  11    -0.105382311251E+04    0.26777E-05   -0.17697E-04  3360   0.673E-02
   1 F= -.10538231E+04 E0= -.10538231E+04  d E =-.196251E-51
```

This is critic2's table, with the atoms in order of atomic number. Volumes are in bohr³, each of 0.14818 Å³. The last column has the valence electrons in each basin, and the columns cp, ncp and mult, which label the sites, aren't used. Nor are Pop and Lap, the sums of the whole density and its Laplacian, which the cusps spoil.

```
* Integrated atomic properties
# Integrable properties 1 to 4
# Id   cp   ncp   Name  Z   mult     Volume            Pop             Lap          electrons
  1    1    1      K    19  --   1.42554503E+02  1.77597741E+01 -1.15587858E-01  8.17401781E+00
  2    2    2      K    19  --   1.39948340E+02  1.77083042E+01  2.72378764E-01  8.17578868E+00
  3    3    3      Br   35  --   3.01948356E+02  3.52097034E+01  2.62040967E-01  7.68413175E+00
  4    4    4      Br   35  --   2.92880680E+02  3.53437290E+01 -1.24114858E-01  7.73461719E+00
  5    5    5      Br   35  --   2.59697005E+02  3.42139926E+01  1.24605918E-01  7.44092523E+00
  6    6    6      Br   35  --   3.21944516E+02  3.44146918E+01 -3.32173289E-01  7.71046786E+00
  7    7    7      Br   35  --   2.80712043E+02  3.57210556E+01 -1.22341621E-01  7.68661852E+00
  8    8    8      Br   35  --   2.60931236E+02  3.50146219E+01  4.76098848E-01  7.68122566E+00
  9    9    9      Br   35  --   2.43481596E+02  3.44851482E+01  2.10654090E+00  7.66330022E+00
  10   10   10     Br   35  --   2.83325648E+02  3.44794610E+01  1.57766552E-01  7.70188030E+00
  11   11   11     Br   35  --   2.58546527E+02  3.98003396E+01  1.02720514E+00  7.69483349E+00
  12   12   12     Br   35  --   2.68656773E+02  3.45239680E+01  1.02893874E-01  7.69763329E+00
  13   13   13     Br   35  --   2.88469166E+02  3.54450290E+01  2.51727848E-01  7.69163102E+00
  14   14   14     Br   35  --   2.70617196E+02  3.81665498E+01  1.88215100E-01  7.71265265E+00
  15   15   15     Br   35  --   2.87843470E+02  3.46223055E+01 -1.05927316E-01  7.68302771E+00
  16   16   16     Br   35  --   2.90623976E+02  3.56150911E+01  8.69702183E-02  7.68840731E+00
  17   17   17     Br   35  --   2.87244635E+02  3.42884995E+01 -3.84523621E-01  7.65655832E+00
  18   18   18     Br   35  --   2.57003713E+02  3.76348449E+01  2.06011117E-01  7.60331793E+00
  19   19   19     Br   35  --   2.87283681E+02  3.45562612E+01 -1.11326818E-01  7.72820067E+00
  20   20   20     Br   35  --   2.73878480E+02  4.95408640E+01 -5.49630016E-01  7.66463205E+00
  21   21   21     Br   35  --   2.87646034E+02  3.52324234E+01 -4.22741632E-01  7.69680104E+00
  22   22   22     Br   35  --   2.72489272E+02  3.44860147E+01  5.00023775E-03  7.71520739E+00
  23   23   23     Br   35  --   2.70946305E+02  3.43806322E+01 -1.96676395E+00  7.68239252E+00
  24   24   24     Br   35  --   2.71053672E+02  4.25375741E+01 -3.61826262E-01  7.69556231E+00
  25   25   25     Br   35  --   2.62308479E+02  3.53234113E+01  1.57862681E+00  7.68593521E+00
  26   26   26     Br   35  --   2.76286293E+02  3.76695118E+01  6.56105740E-02  7.68987796E+00
  27   27   27     Br   35  --   2.81203863E+02  3.43181057E+01 -2.50667934E-01  7.69477547E+00
  28   28   28     Br   35  --   2.50106645E+02  3.50841669E+01 -2.64911872E-01  7.67555186E+00
  29   29   29     Br   35  --   2.92047646E+02  3.53252449E+01  5.58097376E-01  7.69163829E+00
  30   30   30     Br   35  --   2.85238931E+02  3.44145684E+01 -3.38625817E-01  7.68237959E+00
  31   31   31     Br   35  --   2.55152495E+02  3.41199640E+01 -4.13830174E-01  7.42988063E+00
  32   32   32     Br   35  --   2.38211570E+02  3.46115139E+01  6.36948848E-01  7.41467025E+00
  33   33   33     Br   35  --   2.48207444E+02  3.70429694E+01  8.54755896E-01  7.60267970E+00
  34   34   34     Br   35  --   2.42995925E+02  3.46795156E+01  1.44973699E-01  7.40847610E+00
  35   35   35     Br   35  --   2.83910142E+02  3.45210471E+01 -6.25192815E-02  7.70092858E+00
  36   36   36     Br   35  --   2.52338756E+02  3.46207239E+01 -3.32251507E-02  7.68884161E+00
  37   37   37     Br   35  --   2.65206996E+02  3.49314907E+01 -1.95474440E-02  7.72037683E+00
  38   38   38     Br   35  --   2.72001917E+02  3.48059228E+01 -1.18603022E-01  7.69234918E+00
  39   39   39     Br   35  --   2.70898570E+02  3.45200278E+01  3.01591689E-01  7.71436429E+00
  40   40   40     Br   35  --   2.70322332E+02  3.49026675E+01  8.41801642E-03  7.69517742E+00
  41   41   41     Br   35  --   2.76466216E+02  3.48214553E+01  9.21224842E-02  7.70161634E+00
  42   42   42     Br   35  --   2.83767225E+02  3.45576306E+01 -1.30656483E+00  7.69461998E+00
  43   43   43     Br   35  --   2.78465607E+02  3.62464037E+01  3.18491521E-01  7.68926887E+00
  44   44   44     Br   35  --   2.78449237E+02  3.94462987E+01  9.64649586E-01  7.68961181E+00
  45   45   45     Y    39  --   1.00342338E+02  3.60131249E+01 -7.92219680E-02  8.92485856E+00
  46   46   46     Y    39  --   1.00446868E+02  3.54294986E+01  8.02287761E-02  8.91902149E+00
  47   47   47     Y    39  --   1.00619866E+02  3.55053335E+01 -2.34287744E-01  8.92184232E+00
  48   48   48     Y    39  --   1.00074799E+02  3.57215487E+01 -2.36086521E-01  8.92459284E+00
  49   49   49     Y    39  --   9.95449097E+01  3.55491119E+01 -5.01572248E-02  8.92769992E+00
  50   50   50     Y    39  --   1.00158878E+02  3.54512471E+01 -4.80302348E-02  8.93236499E+00
  51   51   51     Y    39  --   1.00639809E+02  4.37464908E+01 -1.49099306E+00  8.91973270E+00
  52   52   52     Y    39  --   1.00883263E+02  3.58431614E+01 -2.13079824E-01  8.91878335E+00
  53   53   53     Y    39  --   1.00303216E+02  3.56936826E+01 -2.68791820E-01  8.93643030E+00
  54   54   54     Y    39  --   1.00235285E+02  3.57477165E+01 -2.26103485E-01  8.92678666E+00
  55   55   55     Y    39  --   1.00394059E+02  3.53526921E+01  1.70375561E-02  8.92486951E+00
  56   56   56     Y    39  --   1.00529431E+02  3.94856995E+01 -1.52490072E+00  8.92351198E+00
  57   57   57     Ag   47  --   1.46082994E+02  4.50390584E+01  4.43018616E-01  1.84822766E+01
  58   58   58     Ag   47  --   1.42491234E+02  4.48908108E+01  1.77371694E-01  1.85084973E+01
  59   59   59     Au   79  --   1.70278556E+02  7.71813567E+01 -4.93739912E-01  1.88511167E+01
  60   60   60     Au   79  --   1.92712480E+02  8.33345944E+01  7.61446655E-01  1.88307643E+01
------------------------------------------------------------------------------------------------
  Sum                            1.36190511E+04  2.23112865E+03  9.97890659E-12  5.20000000E+02
```

critic2 took 75.1 s, reading the grids included, with 16 threads (Intel(R) Xeon(R) Processor @ 2.80GHz).

The basins hold 520.000 of the cell's 520 valence electrons, and fill 2018.14 of its 2018.14 Å³. An atom's charge is the valence count that the calculation gives it, less the electrons N in its basin. Its radius is that of a sphere of the basin's volume.

| Site | Atoms | Fractional position | Valence | N | Charge (e) | Volume (Å³) | Radius (Å) |
| --- | --- | --- | --- | --- | --- | --- | --- |
| K1 | 1 | 0.934 0.878 0.931 | 9 | 8.174 | +0.826 | 21.12 | 1.71 |
| K2 | 1 | 0.092 0.086 0.053 | 9 | 8.176 | +0.824 | 20.74 | 1.70 |
| Y1 | 1 | 0.216 0.350 0.141 | 11 | 8.925 | +2.075 | 14.87 | 1.53 |
| Y2 | 1 | 0.788 0.307 0.517 | 11 | 8.919 | +2.081 | 14.88 | 1.53 |
| Y3 | 1 | 0.367 0.259 0.894 | 11 | 8.922 | +2.078 | 14.91 | 1.53 |
| Y4 | 1 | 0.644 0.393 0.758 | 11 | 8.925 | +2.075 | 14.83 | 1.52 |
| Y5 | 1 | 0.209 0.683 0.479 | 11 | 8.928 | +2.072 | 14.75 | 1.52 |
| Y6 | 1 | 0.774 0.637 0.847 | 11 | 8.932 | +2.068 | 14.84 | 1.52 |
| Y7 | 1 | 0.354 0.597 0.233 | 11 | 8.920 | +2.080 | 14.91 | 1.53 |
| Y8 | 1 | 0.635 0.726 0.095 | 11 | 8.919 | +2.081 | 14.95 | 1.53 |
| Y9 | 1 | 0.223 0.018 0.795 | 11 | 8.936 | +2.064 | 14.86 | 1.53 |
| Y10 | 1 | 0.780 0.967 0.190 | 11 | 8.927 | +2.073 | 14.85 | 1.52 |
| Y11 | 1 | 0.356 0.928 0.558 | 11 | 8.925 | +2.075 | 14.88 | 1.53 |
| Y12 | 1 | 0.635 0.070 0.427 | 11 | 8.924 | +2.076 | 14.90 | 1.53 |
| Ag1 | 1 | 0.936 0.213 0.268 | 19 | 18.482 | +0.518 | 21.65 | 1.73 |
| Ag2 | 1 | 0.080 0.428 0.358 | 19 | 18.509 | +0.491 | 21.11 | 1.71 |
| Au1 | 1 | 0.997 0.504 0.518 | 19 | 18.851 | +0.149 | 25.23 | 1.82 |
| Au2 | 1 | 0.989 0.657 0.655 | 19 | 18.831 | +0.169 | 28.56 | 1.90 |
| Br1 | 1 | 0.797 0.845 0.778 | 7 | 7.684 | -0.684 | 44.74 | 2.20 |
| Br2 | 1 | 0.991 0.117 0.870 | 7 | 7.735 | -0.735 | 43.40 | 2.18 |
| Br3 | 1 | 0.023 0.529 0.786 | 7 | 7.441 | -0.441 | 38.48 | 2.09 |
| Br4 | 1 | 0.213 0.804 0.854 | 7 | 7.710 | -0.710 | 47.71 | 2.25 |
| Br5 | 1 | 0.754 0.087 0.570 | 7 | 7.687 | -0.687 | 41.60 | 2.15 |
| Br6 | 1 | 0.884 0.311 0.672 | 7 | 7.681 | -0.681 | 38.67 | 2.10 |
| Br7 | 1 | 0.336 0.369 0.288 | 7 | 7.663 | -0.663 | 36.08 | 2.05 |
| Br8 | 1 | 0.454 0.266 0.054 | 7 | 7.702 | -0.702 | 41.98 | 2.16 |
| Br9 | 1 | 0.667 0.292 0.371 | 7 | 7.695 | -0.695 | 38.31 | 2.09 |
| Br10 | 1 | 0.548 0.386 0.602 | 7 | 7.698 | -0.698 | 39.81 | 2.12 |
| Br11 | 1 | 0.243 0.573 0.088 | 7 | 7.692 | -0.692 | 42.75 | 2.17 |
| Br12 | 1 | 0.125 0.342 0.982 | 7 | 7.713 | -0.713 | 40.10 | 2.12 |
| Br13 | 1 | 0.397 0.475 0.831 | 7 | 7.683 | -0.683 | 42.65 | 2.17 |
| Br14 | 1 | 0.615 0.176 0.825 | 7 | 7.688 | -0.688 | 43.07 | 2.17 |
| Br15 | 1 | 0.810 0.184 0.135 | 7 | 7.657 | -0.657 | 42.57 | 2.17 |
| Br16 | 1 | 0.969 0.439 0.210 | 7 | 7.603 | -0.603 | 38.08 | 2.09 |
| Br17 | 1 | 0.012 0.862 0.123 | 7 | 7.728 | -0.728 | 42.57 | 2.17 |
| Br18 | 1 | 0.198 0.138 0.215 | 7 | 7.665 | -0.665 | 40.58 | 2.13 |
| Br19 | 1 | 0.750 0.412 0.905 | 7 | 7.697 | -0.697 | 42.62 | 2.17 |
| Br20 | 1 | 0.872 0.635 0.008 | 7 | 7.715 | -0.715 | 40.38 | 2.13 |
| Br21 | 1 | 0.330 0.706 0.618 | 7 | 7.682 | -0.682 | 40.15 | 2.12 |
| Br22 | 1 | 0.448 0.603 0.389 | 7 | 7.696 | -0.696 | 40.17 | 2.12 |
| Br23 | 1 | 0.659 0.616 0.703 | 7 | 7.686 | -0.686 | 38.87 | 2.10 |
| Br24 | 1 | 0.540 0.718 0.940 | 7 | 7.690 | -0.690 | 40.94 | 2.14 |
| Br25 | 1 | 0.243 0.901 0.414 | 7 | 7.695 | -0.695 | 41.67 | 2.15 |
| Br26 | 1 | 0.113 0.668 0.321 | 7 | 7.676 | -0.676 | 37.06 | 2.07 |
| Br27 | 1 | 0.386 0.811 0.165 | 7 | 7.692 | -0.692 | 43.28 | 2.18 |
| Br28 | 1 | 0.600 0.512 0.162 | 7 | 7.682 | -0.682 | 42.27 | 2.16 |
| Br29 | 1 | 0.787 0.539 0.465 | 7 | 7.430 | -0.430 | 37.81 | 2.08 |
| Br30 | 1 | 0.961 0.795 0.530 | 7 | 7.415 | -0.415 | 35.30 | 2.03 |
| Br31 | 1 | 0.021 0.226 0.430 | 7 | 7.603 | -0.603 | 36.78 | 2.06 |
| Br32 | 1 | 0.223 0.452 0.541 | 7 | 7.409 | -0.409 | 36.01 | 2.05 |
| Br33 | 1 | 0.737 0.747 0.244 | 7 | 7.701 | -0.701 | 42.07 | 2.16 |
| Br34 | 1 | 0.878 0.981 0.345 | 7 | 7.689 | -0.689 | 37.39 | 2.07 |
| Br35 | 1 | 0.355 0.032 0.938 | 7 | 7.720 | -0.720 | 39.30 | 2.11 |
| Br36 | 1 | 0.462 0.940 0.706 | 7 | 7.692 | -0.692 | 40.31 | 2.13 |
| Br37 | 1 | 0.659 0.952 0.045 | 7 | 7.714 | -0.714 | 40.14 | 2.12 |
| Br38 | 1 | 0.541 0.060 0.272 | 7 | 7.695 | -0.695 | 40.06 | 2.12 |
| Br39 | 1 | 0.260 0.244 0.747 | 7 | 7.702 | -0.702 | 40.97 | 2.14 |
| Br40 | 1 | 0.121 0.022 0.638 | 7 | 7.695 | -0.695 | 42.05 | 2.16 |
| Br41 | 1 | 0.387 0.147 0.493 | 7 | 7.689 | -0.689 | 41.26 | 2.14 |
| Br42 | 1 | 0.605 0.851 0.484 | 7 | 7.690 | -0.690 | 41.26 | 2.14 |

For an error bar the charges were found again in r²SCAN with lighter settings: 500 eV, a 1×1×1 mesh, a grid of 150×180×240 points and no rVV10.

```
* Integrated atomic properties
# Integrable properties 1 to 4
# Id   cp   ncp   Name  Z   mult     Volume            Pop             Lap          electrons
  1    1    1      K    19  --   1.42633089E+02  1.82444058E+01 -1.50959778E-01  8.17266479E+00
  2    2    2      K    19  --   1.40265175E+02  1.78704300E+01  7.45847046E-02  8.17479843E+00
  3    3    3      Br   35  --   3.02039836E+02  3.43367473E+01  1.58163421E-01  7.68458782E+00
  4    4    4      Br   35  --   2.92599869E+02  3.46410854E+01 -3.97444984E-01  7.73523840E+00
  5    5    5      Br   35  --   2.59351599E+02  3.38678151E+01  1.74188095E-01  7.44081283E+00
  6    6    6      Br   35  --   3.21810871E+02  3.65936596E+01 -4.40730110E-01  7.71118037E+00
  7    7    7      Br   35  --   2.80921913E+02  3.54752202E+01  1.17934359E-02  7.68679042E+00
  8    8    8      Br   35  --   2.61091893E+02  3.50597705E+01 -1.54652216E+00  7.68107293E+00
  9    9    9      Br   35  --   2.43385455E+02  3.42635455E+01  1.74847846E+00  7.66290129E+00
  10   10   10     Br   35  --   2.83465994E+02  5.97141968E+01 -8.23530239E-01  7.70138462E+00
  11   11   11     Br   35  --   2.58524364E+02  3.57654394E+01  2.87793587E-01  7.69460337E+00
  12   12   12     Br   35  --   2.68587886E+02  3.41662300E+01 -1.07633690E-01  7.69723794E+00
  13   13   13     Br   35  --   2.88652959E+02  3.42598579E+01  4.75082189E-01  7.69180004E+00
  14   14   14     Br   35  --   2.70734671E+02  3.43414511E+01 -4.09662608E-01  7.71190060E+00
  15   15   15     Br   35  --   2.87358953E+02  3.41067633E+01  1.21466755E-01  7.68187211E+00
  16   16   16     Br   35  --   2.90150329E+02  3.63618515E+01  5.85223488E-01  7.68732879E+00
  17   17   17     Br   35  --   2.87305998E+02  3.41155633E+01  2.44886959E+00  7.65787585E+00
  18   18   18     Br   35  --   2.56739209E+02  3.41081760E+01 -4.88836222E-02  7.60384775E+00
  19   19   19     Br   35  --   2.86956717E+02  3.51843265E+01 -3.93954841E-01  7.72861226E+00
  20   20   20     Br   35  --   2.73666961E+02  3.43206692E+01  1.65018231E-01  7.66482786E+00
  21   21   21     Br   35  --   2.87782874E+02  3.42020945E+01 -1.65597351E-01  7.69695180E+00
  22   22   22     Br   35  --   2.72574140E+02  3.52979775E+01 -8.34284082E-02  7.71433490E+00
  23   23   23     Br   35  --   2.71051768E+02  3.44090379E+01  3.75704261E-01  7.68232284E+00
  24   24   24     Br   35  --   2.71041567E+02  3.43653195E+01  4.67429189E-01  7.69496975E+00
  25   25   25     Br   35  --   2.62265668E+02  3.84313095E+01  7.45847973E-01  7.68523698E+00
  26   26   26     Br   35  --   2.76345964E+02  3.53441584E+01 -2.13199951E-01  7.68915384E+00
  27   27   27     Br   35  --   2.81397865E+02  3.42418575E+01 -8.28411564E-01  7.69540245E+00
  28   28   28     Br   35  --   2.50288867E+02  4.02698442E+01  5.95980557E+00  7.67527790E+00
  29   29   29     Br   35  --   2.91579616E+02  3.57190596E+01  2.82041582E-01  7.69060764E+00
  30   30   30     Br   35  --   2.84760493E+02  4.42000949E+01  7.13037668E-01  7.68137725E+00
  31   31   31     Br   35  --   2.54756233E+02  3.63349174E+01  5.14190761E-02  7.42956735E+00
  32   32   32     Br   35  --   2.37743341E+02  3.59470320E+01 -7.38066436E-01  7.41443475E+00
  33   33   33     Br   35  --   2.48192574E+02  3.46102345E+01  1.27543824E+00  7.60291919E+00
  34   34   34     Br   35  --   2.42778225E+02  3.39035160E+01  5.44951274E-02  7.40801249E+00
  35   35   35     Br   35  --   2.84180330E+02  3.41036551E+01  4.85393195E-01  7.70151445E+00
  36   36   36     Br   35  --   2.52487182E+02  3.42552803E+01 -6.70154996E-01  7.68855817E+00
  37   37   37     Br   35  --   2.65290246E+02  3.48438479E+01  6.85544837E-01  7.72084839E+00
  38   38   38     Br   35  --   2.72042873E+02  3.41244585E+01 -4.01353913E-01  7.69211224E+00
  39   39   39     Br   35  --   2.71045837E+02  3.54180381E+01  6.41750504E-01  7.71484757E+00
  40   40   40     Br   35  --   2.70320815E+02  3.49839019E+01  1.07474678E-01  7.69489727E+00
  41   41   41     Br   35  --   2.76708402E+02  3.62429747E+01  3.53278467E-01  7.70210857E+00
  42   42   42     Br   35  --   2.83789723E+02  3.68955479E+01  2.97705197E-01  7.69373959E+00
  43   43   43     Br   35  --   2.78184048E+02  3.43110685E+01 -2.67286659E-01  7.68927754E+00
  44   44   44     Br   35  --   2.78004170E+02  3.48924961E+01 -2.13237975E-01  7.68906698E+00
  45   45   45     Y    39  --   1.00600267E+02  3.64441145E+01 -2.12046926E-01  8.92615891E+00
  46   46   46     Y    39  --   1.00623312E+02  3.64827326E+01 -7.55370338E-01  8.92018542E+00
  47   47   47     Y    39  --   1.00867954E+02  3.54701938E+01 -1.60692003E+00  8.92340153E+00
  48   48   48     Y    39  --   1.00312665E+02  3.54245934E+01  2.26087756E-01  8.92594728E+00
  49   49   49     Y    39  --   9.96220263E+01  3.67468082E+01 -1.51327690E-01  8.92799884E+00
  50   50   50     Y    39  --   1.00464764E+02  3.60545325E+01  9.27468570E-02  8.93401565E+00
  51   51   51     Y    39  --   1.00834812E+02  3.55494311E+01 -2.16545042E-01  8.92097700E+00
  52   52   52     Y    39  --   1.01135265E+02  3.55361993E+01  2.90829057E-02  8.92039163E+00
  53   53   53     Y    39  --   1.00477770E+02  3.53763051E+01  4.38037011E-01  8.93736941E+00
  54   54   54     Y    39  --   1.00318360E+02  3.84772037E+01 -1.39638335E+00  8.92732766E+00
  55   55   55     Y    39  --   1.00471970E+02  3.56337277E+01 -4.55348371E-01  8.92513253E+00
  56   56   56     Y    39  --   1.00569118E+02  3.53231384E+01 -1.44747067E-02  8.92429911E+00
  57   57   57     Ag   47  --   1.45791009E+02  4.46393281E+01 -3.06827439E-03  1.84804488E+01
  58   58   58     Ag   47  --   1.42855285E+02  7.51431181E+01 -8.04794530E+00  1.85080130E+01
  59   59   59     Au   79  --   1.69897541E+02  7.25602590E+01  1.51916534E+00  1.88476395E+01
  60   60   60     Au   79  --   1.93352419E+02  7.38307144E+01 -2.92658088E-01  1.88318149E+01
------------------------------------------------------------------------------------------------
  Sum                            1.36190511E+04  2.24283733E+03  3.78133636E-11  5.19999999E+02
```

critic2 took 31.9 s, reading the grids included, with 16 threads (AMD EPYC).

Then they were found with those settings in the hybrid HSE06.

```
       N       E                     dE             d eps       ncg     rms          rms(c)
DAV:   1    -0.301252643173E+03   -0.30125E+03   -0.76822E+00   816   0.127E+01    0.744E+00
DAV:   2    -0.301364708259E+03   -0.11207E+00   -0.85045E-01   976   0.244E+00    0.620E+00
DAV:   3    -0.301360155520E+03    0.45527E-02   -0.44034E-02  1168   0.931E-01    0.457E+00
DAV:   4    -0.301353047746E+03    0.71078E-02   -0.15795E-02   976   0.729E-01    0.325E+00
DAV:   5    -0.301351404748E+03    0.16430E-02   -0.89961E-03   704   0.424E-01    0.237E+00
DAV:   6    -0.301351421273E+03   -0.16525E-04   -0.70991E-03   704   0.270E-01    0.178E+00
DAV:   7    -0.301351597118E+03   -0.17584E-03   -0.21026E-03   464   0.197E-01    0.145E+00
DAV:   8    -0.301351780133E+03   -0.18301E-03   -0.14068E-03   416   0.205E-01    0.102E+00
DAV:   9    -0.301351963965E+03   -0.18383E-03   -0.12171E-03   416   0.203E-01    0.856E-01
DAV:  10    -0.301352145322E+03   -0.18136E-03   -0.11320E-03   416   0.186E-01    0.590E-01
DAV:  11    -0.301352296313E+03   -0.15099E-03   -0.89027E-04   416   0.185E-01    0.516E-01
DAV:  12    -0.301352423119E+03   -0.12681E-03   -0.77498E-04   416   0.155E-01    0.356E-01
DAV:  13    -0.301352520362E+03   -0.97243E-04   -0.59280E-04   416   0.152E-01    0.307E-01
DAV:  14    -0.301352595847E+03   -0.75485E-04   -0.48534E-04   416   0.125E-01
   1 F= -.30135260E+03 E0= -.30135260E+03  d E =-.211746E-15
```

```
* Integrated atomic properties
# Integrable properties 1 to 4
# Id   cp   ncp   Name  Z   mult     Volume            Pop             Lap          electrons
  1    1    1      K    19  --   1.42671194E+02  1.82462670E+01 -1.50683457E-01  8.17343529E+00
  2    2    2      K    19  --   1.40339035E+02  1.78720757E+01  8.17288979E-02  8.17559409E+00
  3    3    3      Br   35  --   3.02371059E+02  3.43445447E+01  1.41384733E-01  7.69187299E+00
  4    4    4      Br   35  --   2.92442532E+02  3.46451150E+01 -4.02442132E-01  7.73742667E+00
  5    5    5      Br   35  --   2.59893907E+02  3.38772624E+01  1.46052144E-01  7.45032493E+00
  6    6    6      Br   35  --   3.22013975E+02  3.66005248E+01 -4.57123660E-01  7.71668015E+00
  7    7    7      Br   35  --   2.81037326E+02  3.54807582E+01 -1.29547519E-02  7.69242932E+00
  8    8    8      Br   35  --   2.61369238E+02  3.50661905E+01 -1.50885156E+00  7.68761184E+00
  9    9    9      Br   35  --   2.43505939E+02  3.42658535E+01  1.68006795E+00  7.66560442E+00
  10   10   10     Br   35  --   2.83525254E+02  5.97189257E+01 -9.30940727E-01  7.70662768E+00
  11   11   11     Br   35  --   2.58727131E+02  3.57701235E+01  2.29150395E-01  7.69960042E+00
  12   12   12     Br   35  --   2.68626686E+02  3.41711399E+01 -1.15032666E-01  7.70263493E+00
  13   13   13     Br   35  --   2.88841582E+02  3.42651103E+01  4.44926467E-01  7.69731057E+00
  14   14   14     Br   35  --   2.70719163E+02  3.43453312E+01 -4.06171942E-01  7.71559368E+00
  15   15   15     Br   35  --   2.87503614E+02  3.41118425E+01  1.09523920E-01  7.68769021E+00
  16   16   16     Br   35  --   2.90334688E+02  3.63672929E+01  5.62922596E-01  7.69278060E+00
  17   17   17     Br   35  --   2.87490414E+02  3.41189531E+01  2.36487227E+00  7.66077217E+00
  18   18   18     Br   35  --   2.56991764E+02  3.41104035E+01  1.68640956E-01  7.60630249E+00
  19   19   19     Br   35  --   2.86871259E+02  3.51887521E+01 -4.30156985E-01  7.73139034E+00
  20   20   20     Br   35  --   2.73855902E+02  3.43249335E+01  1.74692910E-01  7.66873261E+00
  21   21   21     Br   35  --   2.87912634E+02  3.42071491E+01 -1.47990248E-01  7.70252478E+00
  22   22   22     Br   35  --   2.72542018E+02  3.53017404E+01 -3.46275357E-02  7.71781523E+00
  23   23   23     Br   35  --   2.71311826E+02  3.44150483E+01  2.17620059E-01  7.68862784E+00
  24   24   24     Br   35  --   2.71073679E+02  3.43702735E+01  3.25030892E-01  7.70043395E+00
  25   25   25     Br   35  --   2.62577720E+02  3.84372515E+01  1.03095726E+00  7.69163300E+00
  26   26   26     Br   35  --   2.76387980E+02  3.53495558E+01 -1.90252540E-01  7.69461718E+00
  27   27   27     Br   35  --   2.81546797E+02  3.42471833E+01 -9.06879586E-01  7.70085396E+00
  28   28   28     Br   35  --   2.50505635E+02  4.02745311E+01  6.36508355E+00  7.68005122E+00
  29   29   29     Br   35  --   2.91788518E+02  3.57245053E+01  2.96395758E-01  7.69601345E+00
  30   30   30     Br   35  --   2.84976175E+02  4.42053432E+01  6.92042314E-01  7.68753392E+00
  31   31   31     Br   35  --   2.55299498E+02  3.63427068E+01  6.95590679E-02  7.43773630E+00
  32   32   32     Br   35  --   2.38170929E+02  3.59559042E+01 -8.55218177E-01  7.42332136E+00
  33   33   33     Br   35  --   2.48526431E+02  3.46145034E+01  1.16573494E+00  7.60718338E+00
  34   34   34     Br   35  --   2.43338999E+02  3.39113837E+01  5.35603328E-02  7.41620421E+00
  35   35   35     Br   35  --   2.84290155E+02  3.41087266E+01  4.96287298E-01  7.70658553E+00
  36   36   36     Br   35  --   2.52623390E+02  3.42600002E+01 -5.65046173E-01  7.69288574E+00
  37   37   37     Br   35  --   2.65215333E+02  3.48473377E+01  6.72583185E-01  7.72339238E+00
  38   38   38     Br   35  --   2.72051742E+02  3.41294747E+01 -3.70312906E-01  7.69675145E+00
  39   39   39     Br   35  --   2.71034563E+02  3.54219166E+01  6.10254165E-01  7.71800458E+00
  40   40   40     Br   35  --   2.70352157E+02  3.49887695E+01  1.28493923E-01  7.69973033E+00
  41   41   41     Br   35  --   2.76737610E+02  3.62479713E+01  3.97971132E-01  7.70689730E+00
  42   42   42     Br   35  --   2.83962380E+02  3.69009193E+01  2.83619730E-01  7.69850853E+00
  43   43   43     Br   35  --   2.78370870E+02  3.43164475E+01 -3.18950898E-01  7.69491525E+00
  44   44   44     Br   35  --   2.78131075E+02  3.48975147E+01 -1.94181124E-01  7.69447987E+00
  45   45   45     Y    39  --   1.00351419E+02  3.64273690E+01 -1.73061736E-01  8.90968477E+00
  46   46   46     Y    39  --   1.00361169E+02  3.64661025E+01 -7.08371326E-01  8.90386771E+00
  47   47   47     Y    39  --   1.00638625E+02  3.54540854E+01 -1.43834929E+00  8.90756178E+00
  48   48   48     Y    39  --   1.00088790E+02  3.54086686E+01  2.29058489E-01  8.91039070E+00
  49   49   49     Y    39  --   9.93549208E+01  3.67294854E+01 -1.73598779E-01  8.91102122E+00
  50   50   50     Y    39  --   1.00210840E+02  3.60379635E+01  9.11653423E-02  8.91770593E+00
  51   51   51     Y    39  --   1.00596822E+02  3.55331491E+01 -1.36269148E-01  8.90508096E+00
  52   52   52     Y    39  --   1.00901485E+02  3.55201275E+01  1.31356596E-02  8.90459373E+00
  53   53   53     Y    39  --   1.00254954E+02  3.53606901E+01  3.74416170E-01  8.92161209E+00
  54   54   54     Y    39  --   1.00097243E+02  3.84616232E+01 -1.31327304E+00  8.91177736E+00
  55   55   55     Y    39  --   1.00243416E+02  3.56179059E+01 -4.31834910E-01  8.90953095E+00
  56   56   56     Y    39  --   1.00332627E+02  3.53069523E+01 -3.95283457E-02  8.90839482E+00
  57   57   57     Ag   47  --   1.44943370E+02  4.46389511E+01  1.55194648E-03  1.84798495E+01
  58   58   58     Ag   47  --   1.42061271E+02  7.51440331E+01 -8.37778221E+00  1.85086572E+01
  59   59   59     Au   79  --   1.68848331E+02  7.25465007E+01  1.66777883E+00  1.88346500E+01
  60   60   60     Au   79  --   1.91906038E+02  7.38167904E+01 -4.96377429E-01  1.88185047E+01
------------------------------------------------------------------------------------------------
  Sum                            1.36190511E+04  2.24283796E+03 -1.22575283E-11  5.19999999E+02
```

The error bar is the root of the sum of the squares of the two changes in each element's mean. It covers the settings and the choice between these two functionals, and not the choice of how to divide space.

| Element | First run (e) | Lighter settings (e) | HSE06 (e) | ± |
| --- | --- | --- | --- | --- |
| K | +0.825 | +0.826 | +0.825 | 0.001 |
| Y | +2.075 | +2.074 | +2.090 | 0.016 |
| Ag | +0.505 | +0.506 | +0.506 | 0.001 |
| Au | +0.159 | +0.160 | +0.173 | 0.013 |
| Br | -0.664 | -0.664 | -0.669 | 0.005 |

Hirshfeld's rule divides space otherwise. It shares the density at each point among the atoms in proportion to their free, neutral densities, and usually gives smaller charges. Here it was applied to the smooth valence density of the first run.

```
* Integrated atomic properties
# Integrable properties 1 to 4
# Id   cp   ncp   Name  Z   mult     Volume            Pop             Lap          electrons
  1    1    1      K    19  --   2.72385695E+02  1.84232494E+01  1.42829181E+00  8.81961721E+00
  2    2    2      K    19  --   2.54082581E+02  1.83747507E+01  1.46283074E+00  8.82381633E+00
  3    3    3      Br   35  --   2.42410155E+02  3.47358285E+01 -8.85896912E-01  7.22274628E+00
  4    4    4      Br   35  --   2.26908929E+02  3.48125911E+01 -1.04189919E+00  7.21744593E+00
  5    5    5      Br   35  --   2.24097363E+02  3.38557234E+01 -4.83510762E-01  7.09487899E+00
  6    6    6      Br   35  --   2.52776984E+02  3.39285832E+01 -9.30315531E-01  7.23668692E+00
  7    7    7      Br   35  --   2.28848617E+02  3.51556956E+01 -1.09701071E+00  7.13657156E+00
  8    8    8      Br   35  --   2.12842889E+02  3.44481392E+01 -1.09495508E+00  7.13018643E+00
  9    9    9      Br   35  --   1.99832626E+02  3.39146488E+01 -1.04367390E+00  7.10881860E+00
  10   10   10     Br   35  --   2.27577292E+02  3.39067800E+01 -1.12417763E+00  7.14428977E+00
  11   11   11     Br   35  --   2.08867841E+02  3.92248943E+01 -1.12761026E+00  7.13453721E+00
  12   12   12     Br   35  --   2.18192929E+02  3.39607758E+01 -1.10283104E+00  7.14958570E+00
  13   13   13     Br   35  --   2.31983787E+02  3.48695278E+01 -1.12642556E+00  7.13160783E+00
  14   14   14     Br   35  --   2.12757971E+02  3.75554134E+01 -1.22487273E+00  7.11803714E+00
  15   15   15     Br   35  --   2.34990998E+02  3.40550834E+01 -1.09401208E+00  7.13137143E+00
  16   16   16     Br   35  --   2.31781861E+02  3.50336113E+01 -1.14448145E+00  7.12260198E+00
  17   17   17     Br   35  --   2.31250860E+02  3.37988870E+01 -8.58591345E-01  7.18021490E+00
  18   18   18     Br   35  --   2.14737337E+02  3.71796125E+01 -7.31675860E-01  7.16063867E+00
  19   19   19     Br   35  --   2.22758629E+02  3.40233458E+01 -1.04529091E+00  7.20955459E+00
  20   20   20     Br   35  --   2.22376008E+02  4.90552595E+01 -9.20297148E-01  7.19234065E+00
  21   21   21     Br   35  --   2.33410893E+02  3.46657833E+01 -1.10376071E+00  7.14540388E+00
  22   22   22     Br   35  --   2.13866468E+02  3.38766599E+01 -1.20360491E+00  7.12241690E+00
  23   23   23     Br   35  --   2.20624192E+02  3.38117463E+01 -1.09964854E+00  7.12914120E+00
  24   24   24     Br   35  --   2.20875123E+02  4.19768719E+01 -1.13246877E+00  7.14995075E+00
  25   25   25     Br   35  --   2.14661394E+02  3.47576680E+01 -1.09584147E+00  7.13593697E+00
  26   26   26     Br   35  --   2.22876899E+02  3.70954872E+01 -1.13797522E+00  7.13145151E+00
  27   27   27     Br   35  --   2.28431706E+02  3.37570599E+01 -1.08825227E+00  7.14869839E+00
  28   28   28     Br   35  --   2.03989423E+02  3.45134293E+01 -1.07775603E+00  7.12033287E+00
  29   29   29     Br   35  --   2.30468255E+02  3.47374810E+01 -1.16316172E+00  7.11949063E+00
  30   30   30     Br   35  --   2.32556726E+02  3.38480385E+01 -1.09455304E+00  7.13136872E+00
  31   31   31     Br   35  --   2.24032925E+02  3.37689366E+01 -4.63361464E-01  7.09075032E+00
  32   32   32     Br   35  --   2.11502568E+02  3.42690888E+01 -4.35592057E-01  7.08514276E+00
  33   33   33     Br   35  --   2.07820792E+02  3.65883282E+01 -7.39914753E-01  7.16064891E+00
  34   34   34     Br   35  --   2.16072934E+02  3.43418337E+01 -4.31111661E-01  7.08293457E+00
  35   35   35     Br   35  --   2.30632888E+02  3.39588352E+01 -1.09223276E+00  7.15358119E+00
  36   36   36     Br   35  --   2.03540155E+02  3.40393821E+01 -1.11625764E+00  7.12307579E+00
  37   37   37     Br   35  --   2.07564427E+02  3.43203990E+01 -1.21479024E+00  7.12609588E+00
  38   38   38     Br   35  --   2.21752532E+02  3.42386916E+01 -1.10586701E+00  7.14066352E+00
  39   39   39     Br   35  --   2.10961913E+02  3.39034429E+01 -1.22539782E+00  7.11450589E+00
  40   40   40     Br   35  --   2.19946695E+02  3.43357504E+01 -1.10747588E+00  7.14377766E+00
  41   41   41     Br   35  --   2.25266071E+02  3.42637693E+01 -1.08534331E+00  7.15878636E+00
  42   42   42     Br   35  --   2.26976585E+02  3.39804682E+01 -1.13014827E+00  7.13298625E+00
  43   43   43     Br   35  --   2.25936697E+02  3.56823829E+01 -1.10177395E+00  7.14060053E+00
  44   44   44     Br   35  --   2.27117604E+02  3.88844052E+01 -1.10916975E+00  7.14301542E+00
  45   45   45     Y    39  --   2.50085438E+02  3.77319182E+01  3.44749847E+00  1.05983457E+01
  46   46   46     Y    39  --   2.50390230E+02  3.71613438E+01  3.47155929E+00  1.06050342E+01
  47   47   47     Y    39  --   2.57368551E+02  3.72038090E+01  3.31187268E+00  1.05747177E+01
  48   48   48     Y    39  --   2.55692018E+02  3.74278542E+01  3.32736729E+00  1.05846482E+01
  49   49   49     Y    39  --   2.40832049E+02  3.72927637E+01  3.55637113E+00  1.06253726E+01
  50   50   50     Y    39  --   2.54386915E+02  3.71711182E+01  3.40364813E+00  1.06064101E+01
  51   51   51     Y    39  --   2.54792368E+02  4.54510948E+01  3.35296125E+00  1.05784819E+01
  52   52   52     Y    39  --   2.58029479E+02  3.75372658E+01  3.30275536E+00  1.05675335E+01
  53   53   53     Y    39  --   2.59821869E+02  3.74014162E+01  3.30745324E+00  1.05987833E+01
  54   54   54     Y    39  --   2.54880650E+02  3.74566716E+01  3.32765204E+00  1.05902390E+01
  55   55   55     Y    39  --   2.58824206E+02  3.70571929E+01  3.33356801E+00  1.05833353E+01
  56   56   56     Y    39  --   2.52044452E+02  4.11937679E+01  3.36317574E+00  1.05854973E+01
  57   57   57     Ag   47  --   1.77864484E+02  4.53538242E+01  1.85710754E-01  1.87872507E+01
  58   58   58     Ag   47  --   1.71079073E+02  4.51966910E+01  1.80583061E-01  1.88045561E+01
  59   59   59     Au   79  --   1.73543494E+02  7.71948351E+01 -5.50335818E-01  1.88571890E+01
  60   60   60     Au   79  --   1.97068605E+02  8.33687404E+01 -5.79975841E-01  1.88563008E+01
------------------------------------------------------------------------------------------------
  Sum                            1.36190511E+04  2.23112865E+03 -2.72804879E-09  5.20000000E+02
```

critic2 took 93.7 s, reading the grids included, with 16 threads (Intel(R) Xeon(R) Processor @ 2.80GHz).

| Element | Valence | Mean N | Hirshfeld charge (e) | Bader charge (e) |
| --- | --- | --- | --- | --- |
| K | 9 | 8.822 | +0.178 | +0.825 |
| Y | 11 | 10.592 | +0.408 | +2.075 |
| Ag | 19 | 18.796 | +0.204 | +0.505 |
| Au | 19 | 18.857 | +0.143 | +0.159 |
| Br | 7 | 7.142 | -0.142 | -0.664 |

The nominal charges are oxidation states that were assumed with the composition, and not calculated, so they need not be this structure's. Against them the mean Bader charges are K +0.83 for +1 (83%), Y +2.07 for +3 (69%), Ag +0.50 for +1 (50%), Au +0.16 for +1 (16%) and Br -0.66 for -1 (66%).

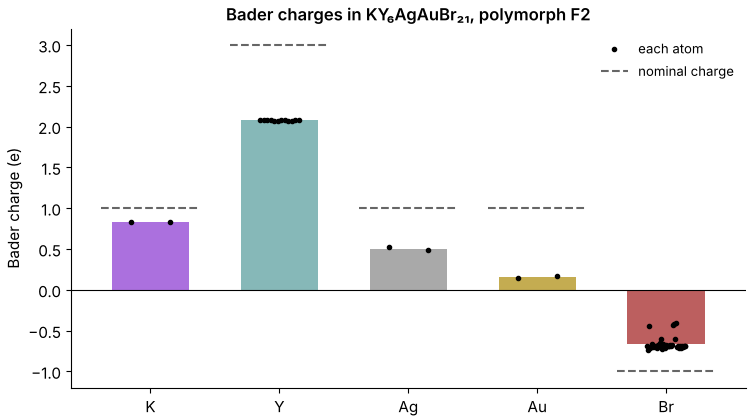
Ordering F2-2 (P1). The Bader charge of each atom (dots) and each element's mean (bars), with the assumed nominal charges (dashed).

Neighbours are pairs with no third atom in the sphere that they span, and within 1.2 times either atom's nearest distance, with each distance scaled by the two covalent radii. A contact with under a fifth of the density of the densest one between the same elements is left out, as is one whose line dips twice. Along each pair's straight line the density of all electrons was interpolated, and its least value found. That lies close to the bond critical point of an unbent bond. It is low where closed shells touch, and higher where electrons are shared. Its place divides the distance into two radii.

| Pair | Distance (Å) | In the cell | Least density (e/Å³) | First radius (Å) | Second radius (Å) |
| --- | --- | --- | --- | --- | --- |
| Au2–Br30 | 2.418 | 1 | 0.627 | 1.21 | 1.21 |
| Au2–Br3 | 2.426 | 1 | 0.618 | 1.19 | 1.24 |
| Au1–Br32 | 2.441 | 1 | 0.603 | 1.22 | 1.22 |
| Au1–Br29 | 2.446 | 1 | 0.596 | 1.20 | 1.25 |
| Y9–Br4 | 2.682 | 1 | 0.359 | 1.26 | 1.42 |
| Y6–Br1 | 2.683 | 1 | 0.359 | 1.26 | 1.42 |
| Y10–Br17 | 2.716 | 1 | 0.334 | 1.28 | 1.44 |
| Y9–Br2 | 2.735 | 1 | 0.320 | 1.29 | 1.45 |
| Y1–Br18 | 2.740 | 1 | 0.321 | 1.29 | 1.45 |
| Y5–Br21 | 2.762 | 1 | 0.304 | 1.30 | 1.46 |
| Y3–Br39 | 2.763 | 1 | 0.304 | 1.30 | 1.46 |
| Y11–Br36 | 2.764 | 1 | 0.303 | 1.30 | 1.46 |
| Y2–Br31 | 2.768 | 1 | 0.303 | 1.27 | 1.49 |
| Y4–Br19 | 2.769 | 1 | 0.299 | 1.30 | 1.47 |
| Y10–Br15 | 2.771 | 1 | 0.301 | 1.27 | 1.50 |
| Y12–Br41 | 2.773 | 1 | 0.296 | 1.30 | 1.47 |
| Y3–Br13 | 2.776 | 1 | 0.295 | 1.30 | 1.47 |
| Y11–Br40 | 2.777 | 1 | 0.294 | 1.31 | 1.47 |
| Y8–Br24 | 2.778 | 1 | 0.296 | 1.31 | 1.47 |
| Y7–Br11 | 2.779 | 1 | 0.293 | 1.31 | 1.47 |
| Y7–Br27 | 2.779 | 1 | 0.292 | 1.28 | 1.50 |
| Y12–Br38 | 2.781 | 1 | 0.292 | 1.31 | 1.47 |
| Y2–Br6 | 2.782 | 1 | 0.292 | 1.31 | 1.47 |
| Y7–Br22 | 2.785 | 1 | 0.290 | 1.31 | 1.48 |
| Y6–Br23 | 2.786 | 1 | 0.286 | 1.28 | 1.50 |
| Y12–Br42 | 2.786 | 1 | 0.289 | 1.31 | 1.48 |
| Y12–Br5 | 2.787 | 1 | 0.288 | 1.31 | 1.48 |
| Y7–Br28 | 2.790 | 1 | 0.286 | 1.31 | 1.48 |
| Y4–Br14 | 2.791 | 1 | 0.286 | 1.31 | 1.48 |
| Y8–Br33 | 2.791 | 1 | 0.286 | 1.31 | 1.48 |
| Y4–Br23 | 2.792 | 1 | 0.286 | 1.31 | 1.48 |
| Y1–Br16 | 2.794 | 1 | 0.288 | 1.29 | 1.51 |
| Y8–Br28 | 2.794 | 1 | 0.283 | 1.29 | 1.51 |
| Y5–Br30 | 2.795 | 1 | 0.285 | 1.29 | 1.51 |
| Y3–Br14 | 2.796 | 1 | 0.282 | 1.29 | 1.51 |
| Y11–Br25 | 2.801 | 1 | 0.279 | 1.32 | 1.48 |
| Y4–Br13 | 2.805 | 1 | 0.276 | 1.32 | 1.49 |
| Y4–Br10 | 2.806 | 1 | 0.276 | 1.32 | 1.49 |
| Y2–Br5 | 2.809 | 1 | 0.275 | 1.29 | 1.52 |
| Y3–Br35 | 2.809 | 1 | 0.275 | 1.29 | 1.52 |
| Y9–Br40 | 2.809 | 1 | 0.271 | 1.29 | 1.52 |
| Y10–Br38 | 2.809 | 1 | 0.275 | 1.32 | 1.49 |
| Y11–Br42 | 2.811 | 1 | 0.273 | 1.32 | 1.49 |
| Y2–Br10 | 2.813 | 1 | 0.274 | 1.32 | 1.49 |
| Y8–Br20 | 2.815 | 1 | 0.272 | 1.29 | 1.52 |
| Y3–Br8 | 2.816 | 1 | 0.271 | 1.32 | 1.49 |
| Y6–Br24 | 2.818 | 1 | 0.269 | 1.30 | 1.52 |
| Y1–Br12 | 2.819 | 1 | 0.268 | 1.30 | 1.52 |
| Y1–Br8 | 2.819 | 1 | 0.270 | 1.32 | 1.49 |
| Y11–Br41 | 2.819 | 1 | 0.268 | 1.32 | 1.49 |
| Y11–Br21 | 2.820 | 1 | 0.267 | 1.30 | 1.52 |
| Y10–Br34 | 2.821 | 1 | 0.266 | 1.30 | 1.52 |
| Y1–Br11 | 2.822 | 1 | 0.268 | 1.33 | 1.50 |
| Y8–Br27 | 2.823 | 1 | 0.266 | 1.30 | 1.52 |
| Y5–Br25 | 2.824 | 1 | 0.269 | 1.30 | 1.52 |
| Y4–Br6 | 2.825 | 1 | 0.264 | 1.30 | 1.53 |
| Y9–Br36 | 2.825 | 1 | 0.265 | 1.33 | 1.50 |
| Y10–Br37 | 2.828 | 1 | 0.262 | 1.30 | 1.53 |
| Y2–Br9 | 2.831 | 1 | 0.263 | 1.30 | 1.53 |
| Y8–Br37 | 2.833 | 1 | 0.261 | 1.30 | 1.53 |
| Y7–Br26 | 2.835 | 1 | 0.261 | 1.30 | 1.53 |
| Y12–Br34 | 2.836 | 1 | 0.260 | 1.30 | 1.53 |
| Y5–Br22 | 2.838 | 1 | 0.259 | 1.31 | 1.53 |
| Y6–Br3 | 2.838 | 1 | 0.262 | 1.31 | 1.53 |
| Y5–Br32 | 2.839 | 1 | 0.262 | 1.31 | 1.53 |
| Y12–Br9 | 2.843 | 1 | 0.256 | 1.31 | 1.54 |
| Y10–Br33 | 2.846 | 1 | 0.255 | 1.31 | 1.54 |
| Y2–Br29 | 2.848 | 1 | 0.258 | 1.31 | 1.54 |
| Y1–Br7 | 2.849 | 1 | 0.252 | 1.31 | 1.54 |
| Y6–Br19 | 2.849 | 1 | 0.255 | 1.34 | 1.51 |
| Y7–Br7 | 2.852 | 1 | 0.252 | 1.31 | 1.54 |
| Y5–Br26 | 2.856 | 1 | 0.250 | 1.31 | 1.54 |
| Y3–Br12 | 2.858 | 1 | 0.247 | 1.31 | 1.54 |
| Y6–Br20 | 2.865 | 1 | 0.242 | 1.32 | 1.55 |
| Y9–Br35 | 2.870 | 1 | 0.237 | 1.32 | 1.55 |
| Y9–Br39 | 2.879 | 1 | 0.237 | 1.32 | 1.55 |
| Ag2–Au1 | 2.787 | 1 | 0.279 | 1.34 | 1.45 |
| Ag2–Br16 | 2.717 | 1 | 0.298 | 1.30 | 1.41 |
| Ag1–Br15 | 2.746 | 1 | 0.280 | 1.32 | 1.43 |
| Ag2–Br31 | 2.781 | 1 | 0.262 | 1.33 | 1.45 |
| Ag2–Br7 | 2.839 | 1 | 0.233 | 1.36 | 1.48 |
| Ag1–Br18 | 2.842 | 1 | 0.233 | 1.36 | 1.48 |
| Ag1–Br31 | 2.857 | 1 | 0.225 | 1.37 | 1.49 |
| Ag1–Br16 | 2.892 | 1 | 0.211 | 1.39 | 1.50 |
| Ag2–Br26 | 3.007 | 1 | 0.167 | 1.44 | 1.56 |
| Ag1–Br34 | 3.118 | 1 | 0.134 | 1.50 | 1.62 |
| Ag1–Br9 | 3.187 | 1 | 0.118 | 1.53 | 1.66 |
| Au1–Au2 | 3.023 | 1 | 0.210 | 1.51 | 1.51 |
| K2–Br17 | 3.104 | 1 | 0.108 | 1.43 | 1.68 |
| K1–Br1 | 3.107 | 1 | 0.107 | 1.43 | 1.68 |
| K1–Br4 | 3.114 | 1 | 0.106 | 1.43 | 1.68 |
| K2–Br18 | 3.127 | 1 | 0.103 | 1.44 | 1.69 |
| K1–Br2 | 3.138 | 1 | 0.101 | 1.44 | 1.69 |
| K2–Br2 | 3.160 | 1 | 0.097 | 1.45 | 1.71 |
| K2–Br35 | 3.192 | 1 | 0.089 | 1.47 | 1.72 |
| K2–Br15 | 3.207 | 1 | 0.088 | 1.48 | 1.73 |
| K1–Br17 | 3.211 | 1 | 0.086 | 1.48 | 1.73 |
| K1–Br20 | 3.257 | 1 | 0.077 | 1.50 | 1.76 |
| K2–Br12 | 3.279 | 1 | 0.074 | 1.51 | 1.77 |
| K1–Br37 | 3.297 | 1 | 0.071 | 1.52 | 1.78 |
| Y5–Au2 | 3.492 | 1 | 0.088 | 1.54 | 1.96 |
| Y5–Au1 | 3.508 | 1 | 0.082 | 1.58 | 1.93 |
| Y6–Au2 | 3.643 | 1 | 0.074 | 1.60 | 2.04 |
| Y2–Au1 | 3.707 | 1 | 0.070 | 1.63 | 2.08 |
| Y1–Ag2 | 3.724 | 1 | 0.066 | 1.71 | 2.01 |
| K2–Ag1 | 3.957 | 1 | 0.030 | 1.78 | 2.18 |
| K1–K2 | 4.162 | 1 | 0.018 | 2.08 | 2.08 |

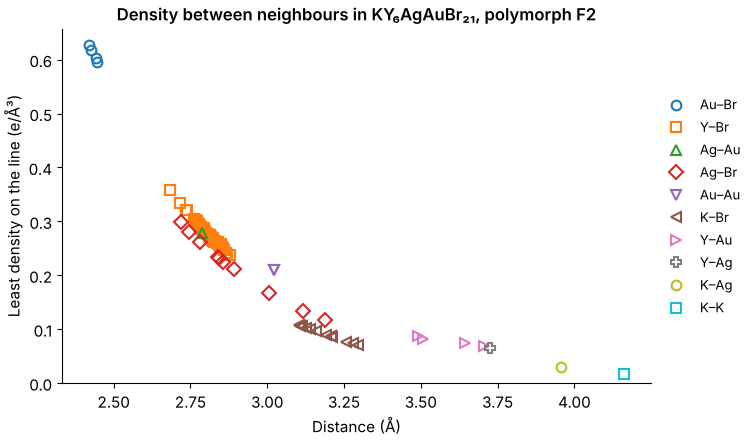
Ordering F2-2 (P1). The least electron density on the straight line between each pair of neighbours, against their distance.

This is the density in e/Å³ along the densest contact of each pair of elements, against the share of the way from the first atom to the second.

| Share | Au–Br, 2.42 Å | Y–Br, 2.68 Å | Ag–Au, 2.79 Å | Ag–Br, 2.72 Å | Au–Au, 3.02 Å | K–Br, 3.10 Å | Y–Au, 3.49 Å | Y–Ag, 3.72 Å | K–Ag, 3.96 Å | K–K, 4.16 Å |
| --- | --- | --- | --- | --- | --- | --- | --- | --- | --- | --- |
| 0.15 | 35.6 | 11.2 | 15.8 | 16.6 | 16.6 | 4.13 | 4.75 | 4.13 | 2.9 | 2.6 |
| 0.20 | 13.8 | 4.48 | 8.16 | 8.96 | 6.91 | 2.62 | 2.37 | 1.91 | 1.24 | 1.02 |
| 0.25 | 6.66 | 2.66 | 3.48 | 3.91 | 2.89 | 1.33 | 1.01 | 0.735 | 0.45 | 0.345 |
| 0.30 | 3.16 | 1.46 | 1.49 | 1.67 | 1.27 | 0.613 | 0.396 | 0.271 | 0.16 | 0.116 |
| 0.35 | 1.59 | 0.783 | 0.702 | 0.775 | 0.617 | 0.281 | 0.171 | 0.12 | 0.0635 | 0.0449 |
| 0.40 | 0.932 | 0.469 | 0.395 | 0.426 | 0.344 | 0.147 | 0.101 | 0.0759 | 0.0352 | 0.0242 |
| 0.45 | 0.681 | 0.365 | 0.291 | 0.31 | 0.236 | 0.108 | 0.0881 | 0.0662 | 0.03 | 0.0187 |
| 0.50 | 0.627 | 0.376 | 0.286 | 0.307 | 0.21 | 0.124 | 0.1 | 0.0682 | 0.0337 | 0.0176 |
| 0.55 | 0.689 | 0.464 | 0.36 | 0.377 | 0.248 | 0.183 | 0.133 | 0.0788 | 0.0443 | 0.0188 |
| 0.60 | 0.839 | 0.625 | 0.548 | 0.522 | 0.368 | 0.295 | 0.198 | 0.104 | 0.0656 | 0.0244 |
| 0.65 | 1.07 | 0.87 | 0.959 | 0.758 | 0.652 | 0.484 | 0.332 | 0.168 | 0.115 | 0.045 |
| 0.70 | 1.44 | 1.21 | 1.88 | 1.1 | 1.31 | 0.789 | 0.655 | 0.336 | 0.24 | 0.116 |
| 0.75 | 2.3 | 1.78 | 4.02 | 1.68 | 2.91 | 1.25 | 1.51 | 0.852 | 0.622 | 0.344 |
| 0.80 | 5.99 | 3.72 | 8.93 | 3.51 | 6.89 | 2.18 | 4.01 | 2.57 | 1.94 | 1.01 |
| 0.85 | 24.3 | 15 | 21.1 | 14.1 | 16.5 | 7.29 | 11 | 8.11 | 6.63 | 2.6 |

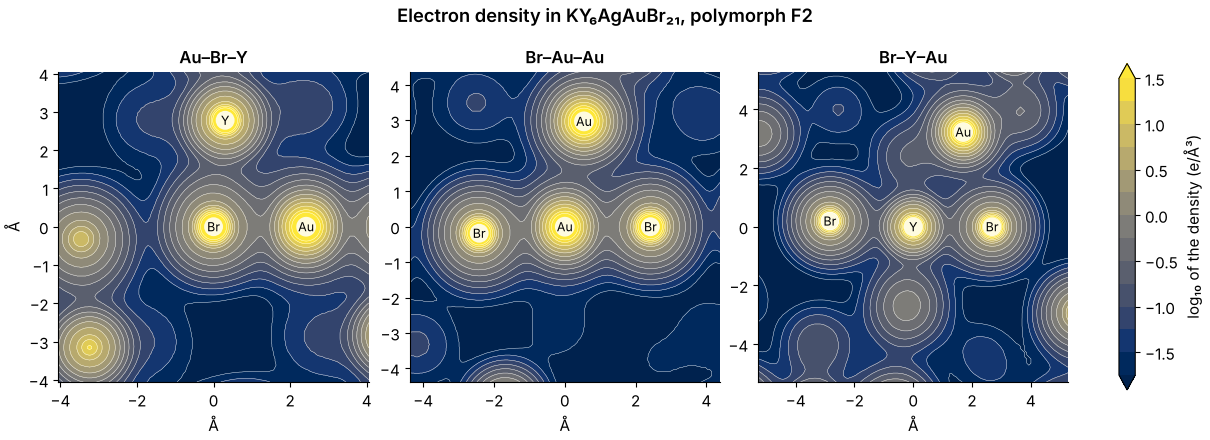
Ordering F2-2 (P1). The density of all electrons in planes through Au–Br–Y, Br–Au–Au and Br–Y–Au, with contours a quarter of a decade apart. Atoms within 0.35 Å of a plane are labelled.

The electron localisation function, ELF, is near 1 where electrons pair, 0.5 in a uniform gas, and near 0 between closed shells. It was found from the smooth valence orbitals on a grid of 70×80×96 points, so it is only qualitative near a nucleus, and means nothing inside the cores. These are its values along the same lines.

| Share | Au–Br | Y–Br | Ag–Au | Ag–Br | Au–Au | K–Br | Y–Au | Y–Ag | K–Ag | K–K |
| --- | --- | --- | --- | --- | --- | --- | --- | --- | --- | --- |
| 0.25 | 0.56 | 0.68 | 0.55 | 0.57 | 0.53 | 0.85 | 0.64 | 0.57 | 0.74 | 0.69 |
| 0.30 | 0.45 | 0.60 | 0.41 | 0.43 | 0.43 | 0.75 | 0.39 | 0.24 | 0.36 | 0.28 |
| 0.35 | 0.32 | 0.43 | 0.26 | 0.26 | 0.33 | 0.40 | 0.11 | 0.05 | 0.05 | 0.04 |
| 0.40 | 0.23 | 0.26 | 0.16 | 0.14 | 0.24 | 0.09 | 0.04 | 0.03 | 0.01 | 0.01 |
| 0.45 | 0.24 | 0.21 | 0.14 | 0.13 | 0.17 | 0.04 | 0.07 | 0.05 | 0.02 | 0.01 |
| 0.50 | 0.39 | 0.37 | 0.18 | 0.23 | 0.15 | 0.14 | 0.15 | 0.07 | 0.03 | 0.01 |
| 0.55 | 0.61 | 0.65 | 0.28 | 0.50 | 0.21 | 0.51 | 0.22 | 0.09 | 0.05 | 0.01 |
| 0.60 | 0.76 | 0.80 | 0.35 | 0.75 | 0.30 | 0.77 | 0.26 | 0.10 | 0.08 | 0.01 |
| 0.65 | 0.81 | 0.85 | 0.41 | 0.84 | 0.37 | 0.85 | 0.29 | 0.13 | 0.11 | 0.04 |
| 0.70 | 0.81 | 0.86 | 0.48 | 0.86 | 0.45 | 0.88 | 0.34 | 0.20 | 0.18 | 0.27 |
| 0.75 | 0.77 | 0.83 | 0.55 | 0.85 | 0.53 | 0.88 | 0.45 | 0.33 | 0.30 | 0.69 |

| Pair | Mean ELF where the density is least |
| --- | --- |
| Au–Br | 0.37 |
| Y–Br | 0.19 |
| Ag–Au | 0.15 |
| Ag–Br | 0.13 |
| Au–Au | 0.15 |
| K–Br | 0.04 |
| Y–Au | 0.06 |
| Y–Ag | 0.06 |
| K–Ag | 0.02 |
| K–K | 0.01 |

Its maxima above 0.6 that lie over 0.45 Å from every nucleus mark bonding pairs, lone pairs, or the closed outer shell of an anion or a cation. One this close to a heavy atom can lie inside its core. In a void with almost no density the function is unreliable. Those over 0.5 Å beyond the nearest atom's covalent radius aren't listed. This is the highest beside each site.

| Nearest site | ELF | Fractional position | Distance (Å) | Next nearest | Its distance (Å) |
| --- | --- | --- | --- | --- | --- |
| Br3 | 0.92 | 0.029 0.462 0.771 | 0.87 | Au2 | 2.78 |
| Br32 | 0.92 | 0.229 0.438 0.594 | 0.84 | Au1 | 2.80 |
| Br29 | 0.92 | 0.743 0.588 0.490 | 0.78 | Au1 | 2.78 |
| Br30 | 0.92 | 0.900 0.788 0.510 | 0.80 | Au2 | 2.73 |
| Br7 | 0.91 | 0.386 0.312 0.312 | 0.85 | Br9 | 3.24 |
| Br26 | 0.91 | 0.043 0.700 0.302 | 0.84 | Br17 | 3.22 |
| Br31 | 0.91 | 0.086 0.175 0.438 | 0.82 | Ag2 | 3.17 |
| Br37 | 0.91 | 0.600 0.000 0.031 | 0.79 | Br35 | 3.11 |
| Br16 | 0.91 | 0.914 0.500 0.198 | 0.85 | Ag2 | 3.18 |
| Br12 | 0.91 | 0.071 0.388 0.958 | 0.80 | Br3 | 3.05 |
| Br20 | 0.91 | 0.929 0.588 0.031 | 0.82 | Br16 | 3.17 |
| Br9 | 0.91 | 0.614 0.338 0.344 | 0.81 | Br7 | 3.18 |
| Br6 | 0.91 | 0.943 0.262 0.688 | 0.79 | Br2 | 3.20 |
| Br15 | 0.91 | 0.743 0.238 0.135 | 0.85 | Ag1 | 3.07 |
| Br34 | 0.91 | 0.929 0.925 0.365 | 0.81 | Br30 | 2.88 |
| Br35 | 0.90 | 0.414 0.975 0.948 | 0.83 | Br24 | 3.12 |
| Br21 | 0.90 | 0.329 0.675 0.667 | 0.82 | Br13 | 3.33 |
| Br24 | 0.90 | 0.500 0.775 0.917 | 0.80 | Br35 | 3.19 |
| Br13 | 0.90 | 0.343 0.512 0.802 | 0.80 | Y3 | 3.20 |
| Br5 | 0.90 | 0.814 0.038 0.583 | 0.81 | Br30 | 3.18 |
| Br28 | 0.90 | 0.657 0.462 0.188 | 0.85 | Y8 | 3.32 |
| Br11 | 0.90 | 0.186 0.625 0.073 | 0.81 | Br17 | 3.19 |
| Br42 | 0.90 | 0.657 0.800 0.510 | 0.84 | Br29 | 3.29 |
| Br14 | 0.90 | 0.629 0.125 0.792 | 0.84 | Y3 | 3.29 |
| Br36 | 0.90 | 0.514 0.888 0.729 | 0.82 | Br1 | 3.17 |
| Br33 | 0.90 | 0.800 0.700 0.260 | 0.82 | Y10 | 3.27 |
| Br38 | 0.90 | 0.486 0.025 0.271 | 0.82 | Y10 | 3.26 |
| Br25 | 0.90 | 0.186 0.950 0.396 | 0.80 | Y11 | 3.27 |
| Br27 | 0.90 | 0.371 0.862 0.198 | 0.84 | Y7 | 3.27 |
| Br23 | 0.90 | 0.600 0.662 0.688 | 0.79 | Br21 | 3.16 |
| Br41 | 0.90 | 0.371 0.188 0.531 | 0.81 | Y11 | 3.19 |
| Br40 | 0.90 | 0.071 0.075 0.615 | 0.82 | Br31 | 3.26 |
| Br19 | 0.90 | 0.814 0.362 0.917 | 0.83 | Y4 | 3.21 |
| Br8 | 0.90 | 0.514 0.212 0.073 | 0.86 | Br37 | 3.26 |
| Br22 | 0.90 | 0.500 0.638 0.396 | 0.82 | Y5 | 3.24 |
| Br39 | 0.90 | 0.200 0.288 0.729 | 0.79 | Y9 | 3.28 |
| Br18 | 0.90 | 0.229 0.112 0.260 | 0.82 | Ag1 | 3.12 |
| Br10 | 0.90 | 0.514 0.450 0.583 | 0.81 | Y4 | 3.17 |
| Br2 | 0.90 | 0.943 0.175 0.854 | 0.80 | Br6 | 3.18 |
| Br17 | 0.90 | 0.043 0.800 0.146 | 0.80 | Br26 | 3.09 |
| Br4 | 0.90 | 0.271 0.750 0.844 | 0.81 | Y9 | 3.19 |
| Br1 | 0.90 | 0.743 0.888 0.750 | 0.82 | Br36 | 3.11 |
| K1 | 0.88 | 0.986 0.888 0.948 | 0.69 | Br4 | 2.78 |
| K2 | 0.88 | 0.143 0.050 0.073 | 0.69 | Br18 | 2.80 |
| Y9 | 0.75 | 0.243 0.012 0.833 | 0.66 | Br35 | 2.24 |
| Y6 | 0.74 | 0.800 0.650 0.875 | 0.60 | Br20 | 2.30 |
| Y1 | 0.74 | 0.229 0.350 0.177 | 0.60 | Br7 | 2.28 |
| Y10 | 0.74 | 0.814 0.962 0.219 | 0.61 | Br34 | 2.25 |
| Y7 | 0.74 | 0.357 0.550 0.250 | 0.60 | Br7 | 2.27 |
| Y3 | 0.74 | 0.314 0.288 0.906 | 0.62 | Br12 | 2.26 |
| Y5 | 0.74 | 0.271 0.662 0.469 | 0.67 | Br22 | 2.20 |
| Y2 | 0.73 | 0.771 0.312 0.479 | 0.63 | Br9 | 2.23 |
| Y12 | 0.73 | 0.686 0.038 0.417 | 0.61 | Br34 | 2.26 |
| Y8 | 0.73 | 0.586 0.750 0.115 | 0.62 | Br27 | 2.22 |
| Y4 | 0.73 | 0.600 0.412 0.781 | 0.59 | Br13 | 2.24 |
| Y11 | 0.73 | 0.357 0.975 0.552 | 0.57 | Br41 | 2.26 |
| Au1 | 0.64 | 0.971 0.488 0.500 | 0.51 | Br29 | 2.06 |
| Au2 | 0.64 | 0.971 0.625 0.667 | 0.49 | Br3 | 2.14 |
| Ag1 | 0.63 | 0.986 0.200 0.260 | 0.53 | Br18 | 2.31 |
| Ag2 | 0.63 | 0.129 0.412 0.344 | 0.55 | Br7 | 2.29 |

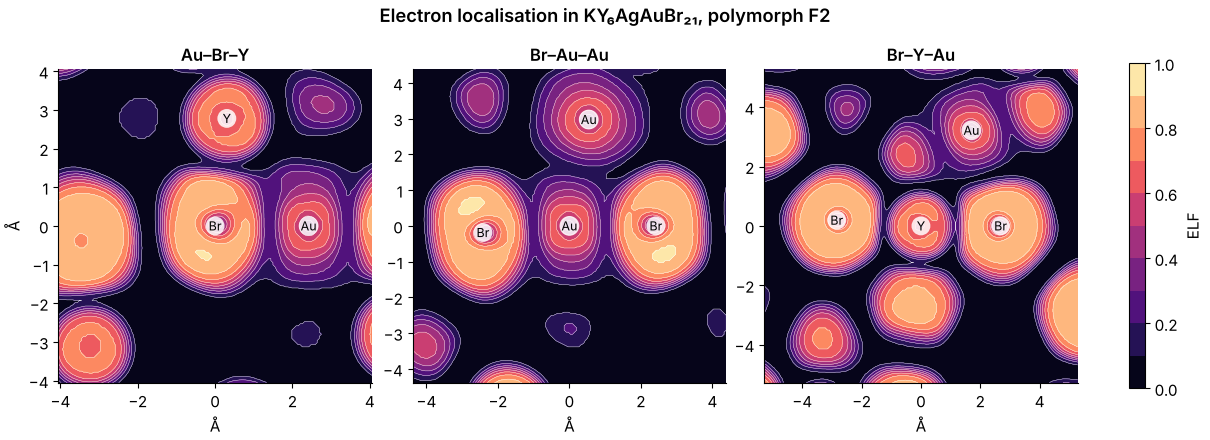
Ordering F2-2 (P1). The electron localisation function of the valence electrons in planes through Au–Br–Y, Br–Au–Au and Br–Y–Au. Atoms within 0.35 Å of a plane are labelled, and values inside their cores mean nothing. Any specks or ragged edges where the density is low are numerical noise.

VASP averages an electron's electrostatic energy in the smooth density over a small sphere round each nucleus. Between atoms of one element, a lower energy tends to bind the core electrons more tightly. It isn't a core level, which also feels exchange and correlation, and the true shape of the atom's own shells inside its sphere. So calculated core levels can split by more or less. These are VASP's values in eV, with the atoms in order of atomic number.

```
 average (electrostatic) potential at core
       1 -84.6483       2 -84.8101       3 -68.5083       4 -68.5416       5 -69.5211
       6 -68.2424       7 -69.2822       8 -69.3933       9 -69.7567      10 -69.2048
      11 -69.5103      12 -69.2416      13 -69.3031      14 -69.5370      15 -69.2592
      16 -69.2905      17 -68.9766      18 -69.2148      19 -68.7609      20 -68.9630
      21 -69.1025      22 -69.4723      23 -69.3386      24 -69.3231      25 -69.2764
      26 -69.1647      27 -69.2230      28 -69.6713      29 -69.4663      30 -69.4279
      31 -69.8066      32 -69.7670      33 -69.2707      34 -69.8611      35 -69.1944
      36 -69.5361      37 -69.3552      38 -69.0100      39 -69.5275      40 -69.2177
      41 -68.9994      42 -69.1635      43 -69.3316      44 -69.2965      45 -44.4513
      46 -44.5217      47 -44.4330      48 -44.3814      49 -44.5810      50 -44.2154
      51 -44.6279      52 -44.5686      53 -43.9388      54 -44.3042      55 -44.3598
      56 -44.5003      57 -97.1613      58 -97.5936      59 -98.4196      60 -97.9918
```

| Site | Energy at the core (eV) | Below the element's mean (eV) | Madelung potential of the Bader charges (V) | Of the nominal charges (V) |
| --- | --- | --- | --- | --- |
| K1 | -84.648 | -0.08 | -6.07 | -8.06 |
| K2 | -84.810 | +0.08 | -5.63 | -7.51 |
| Y1 | -44.451 | +0.04 | -13.16 | -19.18 |
| Y2 | -44.522 | +0.11 | -13.21 | -18.97 |
| Y3 | -44.433 | +0.03 | -13.34 | -19.48 |
| Y4 | -44.381 | -0.03 | -13.32 | -19.26 |
| Y5 | -44.581 | +0.17 | -12.77 | -18.24 |
| Y6 | -44.215 | -0.19 | -13.56 | -19.65 |
| Y7 | -44.628 | +0.22 | -12.91 | -18.72 |
| Y8 | -44.569 | +0.16 | -13.15 | -19.18 |
| Y9 | -43.939 | -0.47 | -13.91 | -20.20 |
| Y10 | -44.304 | -0.10 | -13.38 | -19.56 |
| Y11 | -44.360 | -0.05 | -13.38 | -19.38 |
| Y12 | -44.500 | +0.09 | -13.23 | -19.26 |
| Ag1 | -97.161 | -0.22 | -4.74 | -8.36 |
| Ag2 | -97.594 | +0.22 | -3.60 | -5.76 |
| Au1 | -98.420 | +0.21 | -1.02 | -4.94 |
| Au2 | -97.992 | -0.21 | -2.12 | -6.81 |
| Br1 | -68.508 | -0.76 | +4.65 | +7.06 |
| Br2 | -68.542 | -0.73 | +5.73 | +7.43 |
| Br3 | -69.521 | +0.25 | +2.83 | +7.55 |
| Br4 | -68.242 | -1.03 | +4.74 | +6.47 |
| Br5 | -69.282 | +0.01 | +6.30 | +8.98 |
| Br6 | -69.393 | +0.12 | +6.55 | +10.19 |
| Br7 | -69.757 | +0.49 | +6.96 | +10.61 |
| Br8 | -69.205 | -0.06 | +6.71 | +9.36 |
| Br9 | -69.510 | +0.24 | +6.89 | +9.93 |
| Br10 | -69.242 | -0.03 | +6.66 | +9.25 |
| Br11 | -69.303 | +0.03 | +6.66 | +9.42 |
| Br12 | -69.537 | +0.27 | +7.08 | +9.50 |
| Br13 | -69.259 | -0.01 | +6.18 | +8.80 |
| Br14 | -69.290 | +0.02 | +6.32 | +8.99 |
| Br15 | -68.977 | -0.29 | +5.16 | +7.63 |
| Br16 | -69.215 | -0.05 | +4.98 | +8.50 |
| Br17 | -68.761 | -0.51 | +6.21 | +8.11 |
| Br18 | -68.963 | -0.31 | +5.27 | +7.81 |
| Br19 | -69.103 | -0.17 | +6.32 | +8.88 |
| Br20 | -69.472 | +0.20 | +7.10 | +9.58 |
| Br21 | -69.339 | +0.07 | +6.53 | +9.71 |
| Br22 | -69.323 | +0.05 | +6.88 | +9.60 |
| Br23 | -69.276 | +0.01 | +6.45 | +9.89 |
| Br24 | -69.165 | -0.10 | +6.50 | +9.27 |
| Br25 | -69.223 | -0.05 | +6.51 | +9.21 |
| Br26 | -69.671 | +0.40 | +7.22 | +11.16 |
| Br27 | -69.466 | +0.20 | +6.74 | +9.46 |
| Br28 | -69.428 | +0.16 | +6.47 | +9.19 |
| Br29 | -69.807 | +0.54 | +3.10 | +8.29 |
| Br30 | -69.767 | +0.50 | +2.99 | +8.37 |
| Br31 | -69.271 | 0.00 | +5.05 | +9.02 |
| Br32 | -69.861 | +0.59 | +3.02 | +8.61 |
| Br33 | -69.194 | -0.07 | +6.59 | +9.24 |
| Br34 | -69.536 | +0.27 | +6.85 | +9.84 |
| Br35 | -69.355 | +0.09 | +7.15 | +9.77 |
| Br36 | -69.010 | -0.26 | +6.24 | +9.05 |
| Br37 | -69.528 | +0.26 | +7.27 | +9.93 |
| Br38 | -69.218 | -0.05 | +6.68 | +9.47 |
| Br39 | -68.999 | -0.27 | +6.20 | +8.73 |
| Br40 | -69.163 | -0.11 | +6.38 | +9.28 |
| Br41 | -69.332 | +0.06 | +6.42 | +9.19 |
| Br42 | -69.296 | +0.03 | +6.31 | +8.96 |

The Madelung potentials are Ewald sums over point charges at the other nuclei. A higher one binds electrons more tightly, but it leaves out the atom's own charge and the shapes of its neighbours, so it need not follow small shifts. Their energy, E = ½ Σ qV, is -4.30 eV per atom with the Bader charges and -9.28 with the nominal ones.

### Means over the orderings

The weights are scaled to add to one: 0.684 and 0.316. The spread is the weighted standard deviation.

| Element | Bader charge (e) | Spread between orderings (e) | Volume (Å³) |
| --- | --- | --- | --- |
| K | +0.828 | 0.002 | 21.14 |
| Y | +2.075 | 0.000 | 14.88 |
| Ag | +0.500 | 0.003 | 21.83 |
| Au | +0.160 | 0.001 | 27.34 |
| Br | -0.664 | 0.000 | 40.34 |

| Pair | Distance (Å) | Least density (e/Å³) | Orderings that have it |
| --- | --- | --- | --- |
| Au–Br | 2.430 | 0.614 | F2-1 (P1) and F2-2 (P1) |
| Y–Br | 2.804 | 0.279 | F2-1 (P1) and F2-2 (P1) |
| Ag–Au | 2.791 | 0.276 | F2-1 (P1) and F2-2 (P1) |
| Ag–Br | 2.804 | 0.255 | F2-1 (P1) and F2-2 (P1) |
| Au–Au | 3.050 | 0.199 | F2-1 (P1) and F2-2 (P1) |
| K–Br | 3.199 | 0.090 | F2-1 (P1) and F2-2 (P1) |
| Y–Au | 3.570 | 0.079 | F2-1 (P1) and F2-2 (P1) |
| Y–Ag | 3.760 | 0.069 | F2-1 (P1) and F2-2 (P1) |
| K–Ag | 3.943 | 0.031 | F2-1 (P1) and F2-2 (P1) |
| K–K | 4.255 | 0.018 | F2-1 (P1) and F2-2 (P1) |

## Elastic constants of KY6AgAuBr21, polymorph F2

The elastic tensor says how hard the crystal is to deform in each way, and so whether it is mechanically stable, how stiff a polycrystal or a film of it would be, and how fast sound travels in it. It is found here by straining the cell a little, relaxing the atoms and reading the stress.

This polymorph has several orderings, and the values are for one of them: F2-1, 60 atoms in P1, standing for 68% of the weight at 300 K.

### The set-up

The calculations are in VASP, with the projector augmented-wave method, plane waves up to 600 eV and r²SCAN+rVV10. The cell has 60 atoms, and its k-mesh is 2×2×1, centred on Γ. There is no spin polarisation or spin–orbit coupling. Every distorted cell keeps that mesh and the same Fourier grids, of which the finer is 240×250×320, so that the errors of the grids cancel between cells. VASP calculates one fixed geometry at a time, which is called a point, and a quasi-Newton optimiser outside it moves the atoms between points, with a first guess at the curvatures that it corrects as it goes. The first point of a run starts from rough orbitals in PBE.

These settings move the minimum a little, so the cell was relaxed again, from where an earlier relaxation had ended, and then the atoms alone. The points' volumes were 2011.37, 2051.85, 2010.64, 2010.64, 2010.64, 2010.64, 2010.64, 2010.64, 2010.64, 2010.64, 2010.64, 2010.64, 2010.64, 2010.64, 2010.64, 2010.64 and 2010.64 Å³. The second is a deliberate change, which tests the stress against the energy. A soft crystal's stress depends strongly on where its atoms sit, so the limit on forces is 3 meV/Å, or 6 after eight points. VASP's input for the last of these points was:

```
ENCUT = 600
PREC = Normal
LASPH = True
GGA_COMPAT = False
LMAXMIX = 6
LREAL = False
ISIF = 2
ALGO = Normal
EDIFF = 3e-06
NELM = 100
NELMIN = 14
NBANDS = 314
ISMEAR = 0
SIGMA = 0.03
NGXF = 240
NGYF = 250
NGZF = 320
NGX = 72
NGY = 80
NGZ = 100
AMIX = 0.4
AMIX_MAG = 0.6
BMIX_MAG = 0.3
AMIN = 0.1
METAGGA = R2SCAN
LUSE_VDW = True
IVDW_NL = 2
BPARAM = 11.95
CPARAM = 0.0093
```

The run was last resumed at point 12, which starts the electrons afresh. There they settled in these cycles, whose columns are the step, the energy in eV, its change, the change of the band energy, the number of evaluations, and the residuals of the orbitals and of the density:

```
DAV:   1    -0.105400770029E+04   -0.10540E+04   -0.11574E+01  3432   0.114E+01    0.579E+00
DAV:   2    -0.105389854706E+04    0.10915E+00   -0.10674E+00  4440   0.420E+00    0.314E+00
DAV:   3    -0.105385640217E+04    0.42145E-01   -0.46555E-01  4384   0.293E+00    0.257E+00
DAV:   4    -0.105385956707E+04   -0.31649E-02   -0.71689E-02  4096   0.856E-01    0.245E+00
DAV:   5    -0.105385721765E+04    0.23494E-02   -0.25551E-02  4032   0.163E+00    0.125E+00
DAV:   6    -0.105386049668E+04   -0.32790E-02   -0.54632E-02  4480   0.103E+00    0.929E-01
DAV:   7    -0.105385490131E+04    0.55954E-02   -0.11936E-02  4272   0.103E+00    0.833E-01
DAV:   8    -0.105385484835E+04    0.52955E-04   -0.13531E-02  4648   0.429E-01    0.382E-01
DAV:   9    -0.105385505391E+04   -0.20556E-03   -0.11015E-03  4736   0.133E-01    0.218E-01
DAV:  10    -0.105385502952E+04    0.24388E-04   -0.33908E-04  4104   0.163E-01    0.111E-01
DAV:  11    -0.105385505311E+04   -0.23584E-04   -0.29160E-04  4304   0.580E-02    0.308E-02
DAV:  12    -0.105385506106E+04   -0.79540E-05   -0.58814E-05  4288   0.388E-02    0.119E-02
DAV:  13    -0.105385506979E+04   -0.87253E-05   -0.90065E-06  2304   0.189E-02    0.335E-02
DAV:  14    -0.105385506868E+04    0.11040E-05   -0.83124E-06  2352   0.136E-02
```

For each point the next listing has VASP's last cycle, its energy in eV and its stress, and then the largest force. The stress is in kbar, in the order xx, yy, zz, xy, yz, zx, and is positive in compression. Below, stresses are multiplied by −0.1, to be in GPa and positive in tension, and are put in the order xx, yy, zz, yz, xz, xy.

```
point 1
DAV:  14    -0.105385362108E+04    0.25737E-05   -0.39520E-06  1936   0.153E-02
   1 F= -.10538536E+04 E0= -.10538536E+04  d E =-.998080E-31
  in kB      -0.36818    -0.25996    -0.21509     0.06971    -0.03051    -0.04528
  largest force 25.1 meV/Å
point 2
DAV:  14    -0.105382356696E+04   -0.19776E-05   -0.92477E-06  2376   0.211E-02
   1 F= -.10538236E+04 E0= -.10538236E+04  d E =-.916414E-23
  in kB      -2.80661    -2.69828    -2.70824    -0.02774    -0.11914     0.00297
  largest force 21.7 meV/Å
point 3
DAV:  13    -0.105385514360E+04   -0.21581E-05   -0.31627E-06  1984   0.120E-02
   1 F= -.10538551E+04 E0= -.10538551E+04  d E =-.227624E-19
  in kB      -0.47889    -0.44314    -0.45505     0.01568     0.00141     0.01860
  largest force 3.1 meV/Å
point 4
DAV:   5    -0.105385514356E+04   -0.46850E-06   -0.12401E-06  1504   0.807E-03
   1 F= -.10538551E+04 E0= -.10538551E+04  d E =-.167515E-18
  in kB      -0.42972    -0.39970    -0.41349     0.01290     0.00185     0.01580
  largest force 11.0 meV/Å
point 5
DAV:  10    -0.105385508174E+04   -0.65125E-06   -0.25984E-06  1712   0.149E-02
   1 F= -.10538551E+04 E0= -.10538551E+04  d E =-.155094E-16
  in kB      -0.43456    -0.40609    -0.42461     0.02753     0.00007     0.00482
  largest force 22.6 meV/Å
point 6
DAV:  14    -0.105384815278E+04   -0.93693E-06   -0.37702E-06  2016   0.110E-02
   1 F= -.10538482E+04 E0= -.10538482E+04  d E =-.111745E-12
  in kB      -0.46439    -0.46005    -0.52901     0.12359    -0.03130    -0.05669
  largest force 77.8 meV/Å
point 7
DAV:  14    -0.105385460088E+04    0.55692E-06   -0.12455E-05  2752   0.163E-02
   1 F= -.10538546E+04 E0= -.10538546E+04  d E =-.600153E-14
  in kB      -0.43378    -0.40725    -0.45171     0.05254    -0.00245    -0.00407
  largest force 14.4 meV/Å
point 8
DAV:  14    -0.105385499952E+04   -0.61285E-07   -0.86135E-07  1504   0.504E-03
   1 F= -.10538550E+04 E0= -.10538550E+04  d E =-.745950E-14
  in kB      -0.42858    -0.39743    -0.43065     0.03612    -0.00660    -0.00240
  largest force 9.4 meV/Å
point 9
DAV:  14    -0.105385495805E+04   -0.91655E-07   -0.70253E-07  1496   0.582E-03
   1 F= -.10538550E+04 E0= -.10538550E+04  d E =-.256796E-13
  in kB      -0.44358    -0.40182    -0.44755     0.04699     0.00377     0.00571
  largest force 11.2 meV/Å
point 10
DAV:  14    -0.105385505960E+04   -0.44543E-07   -0.50442E-07  1424   0.413E-03
   1 F= -.10538551E+04 E0= -.10538551E+04  d E =-.452529E-13
  in kB      -0.43275    -0.40228    -0.43907     0.03771    -0.00117     0.00215
  largest force 7.3 meV/Å
point 11
DAV:  14    -0.105385509164E+04   -0.23276E-07   -0.33497E-07  1408   0.378E-03
   1 F= -.10538551E+04 E0= -.10538551E+04  d E =-.410084E-13
  in kB      -0.43573    -0.40324    -0.45068     0.04158    -0.00288     0.00447
  largest force 7.7 meV/Å
point 12
DAV:  14    -0.105385506868E+04    0.11040E-05   -0.83124E-06  2352   0.136E-02
   1 F= -.10538551E+04 E0= -.10538551E+04  d E =-.398301E-14
  in kB      -0.36572    -0.33514    -0.37312     0.03969     0.00037     0.00048
  largest force 9.7 meV/Å
point 13
DAV:  14    -0.105385520996E+04   -0.38614E-07   -0.58830E-07  1504   0.494E-03
   1 F= -.10538552E+04 E0= -.10538552E+04  d E =-.179460E-23
  in kB      -0.42307    -0.37797    -0.41350     0.02708     0.00411     0.01643
  largest force 15.4 meV/Å
point 14
DAV:  14    -0.105385515944E+04   -0.58586E-07   -0.75996E-07  1504   0.557E-03
   1 F= -.10538552E+04 E0= -.10538552E+04  d E =-.252345E-20
  in kB      -0.42481    -0.39149    -0.43021     0.03325    -0.00194     0.01394
  largest force 21.3 meV/Å
point 15
DAV:  14    -0.105385519628E+04   -0.42186E-07   -0.44888E-07  1496   0.399E-03
   1 F= -.10538552E+04 E0= -.10538552E+04  d E =-.274880E-18
  in kB      -0.45197    -0.40451    -0.44028     0.03000     0.00439     0.01454
  largest force 18.1 meV/Å
point 16
DAV:  14    -0.105385517198E+04   -0.28384E-07   -0.30100E-07  1432   0.409E-03
   1 F= -.10538552E+04 E0= -.10538552E+04  d E =-.418955E-17
  in kB      -0.44816    -0.41160    -0.45485     0.03381     0.00337     0.00576
  largest force 2.6 meV/Å
point 17
DAV:  14    -0.105385517206E+04   -0.29104E-08   -0.14880E-08  1408   0.678E-04
   1 F= -.10538552E+04 E0= -.10538552E+04  d E =-.505351E-16
  in kB      -0.44540    -0.40950    -0.45386     0.03342     0.00370     0.00539
  largest force 4.0 meV/Å
```

The last point's cell, and its atoms' positions in Å and forces in eV/Å, follow. The atoms are in the order 2 K, 42 Br, 12 Y, 2 Ag and 2 Au.

```
  volume of cell :     2010.64
      direct lattice vectors                 reciprocal lattice vectors
    10.912859300  0.014086900  0.002635400     0.091667161 -0.023481736 -0.007604832
     3.036351800 11.855319300 -0.006539900    -0.000106538  0.084372184 -0.009832784
     1.754342000  1.813910400 15.545614900    -0.000015585  0.000039475  0.064323974

 POSITION                                       TOTAL-FORCE (eV/Angst)
 -----------------------------------------------------------------------------------
      1.44615      0.92326      0.94878         0.000125     -0.000135     -0.000163
     10.90534      3.56911      4.02573        -0.000263      0.000420      0.000380
     12.94988     11.61452     12.43516         0.000181     -0.000322     -0.000012
     12.55274      2.78520     13.68104         0.000029     -0.000256     -0.000190
      3.34094      7.73145     12.16743        -0.000334     -0.000077     -0.000109
      6.16184     10.94413     13.42106        -0.000208      0.000098      0.000025
      9.41122      1.99957      8.91122        -0.000083      0.000053     -0.000049
     11.75362      4.90927     10.59641        -0.000189      0.000111     -0.000131
      5.37413      4.94425      4.44128        -0.000416      0.000500     -0.000074
      5.85180      3.17477      0.80182        -0.000042      0.000112     -0.000042
      8.57838      4.23697      6.04438         0.000057     -0.000049      0.000138
      8.18947      5.74171      9.51633         0.000156     -0.000002     -0.000123
      4.81221      6.94889      1.22136         0.000250     -0.000229      0.000207
      4.10144      5.77707     15.28151         0.000182      0.000075     -0.000086
      7.19210      7.14162     12.98614         0.000199     -0.000157      0.000009
      8.70733      3.63784     12.84868         0.000012      0.000101     -0.000082
      9.48809      2.24513      1.60343        -0.000207     -0.000050     -0.000105
     12.65028      6.03130      3.26892         0.000018     -0.000038      0.000153
      2.78228     10.26715      1.62451         0.000236      0.000116     -0.000071
      2.89184      2.25317      3.39698         0.000257      0.000021      0.000255
     11.14874      6.61026     14.13161        -0.000071      0.000210     -0.000261
     11.55186      7.55668      0.16012         0.000093      0.000021     -0.000116
      6.80967      9.45491      9.59770        -0.000058      0.000152     -0.000306
      7.45224      7.92509      6.02180        -0.000197     -0.000049     -0.000115
     10.40291      8.65295     10.98427         0.000200     -0.000153      0.000150
      9.78425     10.17784     14.55488         0.000340     -0.000142      0.000057
      6.13352     11.49933      6.44538         0.000244     -0.000277      0.000231
      3.92019      8.62195      4.89632         0.000555     -0.000250      0.000160
      6.99534      9.93362      2.47826         0.000283     -0.000279      0.000117
      8.49771      6.35515      2.56973        -0.000026      0.000247     -0.000035
     11.01012      7.17012      7.27113         0.000109     -0.000192      0.000133
     13.80700     10.40149      8.15405         0.000334     -0.000275      0.000226
      1.59353      3.43479      6.88194         0.000159      0.000271     -0.000088
      4.77030      6.35730      8.30922         0.000052      0.000126     -0.000168
     10.68260      9.35760      3.79577        -0.000049      0.000038     -0.000120
     13.11583     12.36928      5.19541        -0.000053     -0.000200      0.000064
      5.60107      2.01540     14.58713         0.000034     -0.000115     -0.000158
      9.06388     12.35663     11.08669        -0.000028      0.000015     -0.000027
     10.11843     11.29784      0.53207         0.000074     -0.000335     -0.000006
      6.56094      1.24685      4.17576         0.000128     -0.000221      0.000067
      4.73632      4.15097     11.65611         0.000149     -0.000087      0.000136
      2.44075      1.31017     10.00245         0.000202     -0.000184      0.000048
      5.48432      2.59654      7.69150        -0.000146      0.000070     -0.000202
     10.01386     10.94859      7.56516         0.000055      0.000049     -0.000042
      3.76155      4.49175      2.11629         0.000451      0.000005     -0.000034
     10.37067      4.54930      8.23265        -0.000107      0.000037      0.000088
      6.31946      4.64299     13.86792         0.000189      0.000039     -0.000157
      9.57733      6.13193     11.92644         0.000104     -0.000108      0.000056
      5.21555      9.01110      7.37312         0.000069      0.000090     -0.000056
     12.04193      9.18112     13.18963        -0.000004     -0.000227      0.000038
      6.15095      7.53695      3.58316         0.000177      0.000074      0.000132
      9.36023      8.76815      1.40801         0.000004     -0.000135      0.000035
      3.75354      1.53842     12.46075         0.000231     -0.000141     -0.000174
     11.70182     11.79739      2.77962         0.000045     -0.000122      0.000118
      7.66642     11.99240      8.73406         0.000032     -0.000247     -0.000017
      7.84141      1.55364      6.62637        -0.000029     -0.000130      0.000062
     14.76975     12.05902     14.43913        -0.000864     -0.000404      0.000331
      2.89903      5.45137      5.64451        -0.003407      0.002081     -0.000640
     13.32895      6.91296      7.98644         0.000491      0.000079      0.000599
     13.96821      9.00246     10.12050         0.000273      0.000379     -0.000052
 -----------------------------------------------------------------------------------
    total drift:                                0.001743     -0.000030     -0.000256
```

This is the unstrained structure of polymorph F2. Reduced by its symmetry, with the conventional cell in Å and degrees and one atom of each site, it is:

```
P1; a 10.913, b 12.238, c 15.749, α 82.0, β 83.6, γ 75.6
K 0.104 0.068 0.061
K 0.885 0.260 0.259
Y 0.223 0.358 0.136
Y 0.781 0.302 0.530
Y 0.365 0.255 0.892
Y 0.643 0.399 0.767
Y 0.210 0.687 0.475
Y 0.788 0.644 0.849
Y 0.360 0.600 0.231
Y 0.641 0.725 0.091
Y 0.213 0.007 0.802
Y 0.775 0.967 0.179
Y 0.355 0.925 0.562
Y 0.632 0.065 0.426
Ag 0.961 0.874 0.929
Ag 0.095 0.404 0.363
Au 0.999 0.503 0.514
Au 0.992 0.659 0.651
Br 0.820 0.856 0.800
Br 0.981 0.099 0.880
Br 0.032 0.532 0.783
Br 0.206 0.791 0.864
Br 0.748 0.080 0.573
Br 0.882 0.309 0.682
Br 0.343 0.373 0.286
Br 0.456 0.259 0.052
Br 0.641 0.297 0.389
Br 0.544 0.390 0.612
Br 0.269 0.574 0.079
Br 0.124 0.337 0.983
Br 0.393 0.474 0.835
Br 0.615 0.180 0.826
Br 0.805 0.173 0.103
Br 0.993 0.475 0.210
Br 0.002 0.850 0.105
Br 0.186 0.156 0.219
Br 0.759 0.418 0.909
Br 0.880 0.635 0.010
Br 0.329 0.703 0.618
Br 0.451 0.609 0.388
Br 0.667 0.621 0.707
Br 0.547 0.715 0.936
Br 0.243 0.906 0.415
Br 0.120 0.679 0.315
Br 0.389 0.813 0.160
Br 0.610 0.510 0.165
Br 0.786 0.532 0.468
Br 0.959 0.796 0.525
Br 0.013 0.222 0.443
Br 0.225 0.454 0.535
Br 0.731 0.751 0.244
Br 0.872 0.991 0.334
Br 0.355 0.026 0.938
Br 0.456 0.933 0.713
Br 0.658 0.947 0.035
Br 0.540 0.063 0.269
Br 0.248 0.235 0.750
Br 0.117 0.012 0.643
Br 0.383 0.143 0.495
Br 0.603 0.848 0.487
K has 6 Br at 3.10–3.39 Å; Y has 6 Br at 2.70–2.90 Å; Ag has 3 or 4 Br at 2.70–2.82 Å; Au has 2 Br at 2.42–2.44 Å.
```

Tensors and directions refer to the frame that has x along a and y in the plane of a and b. In it the conventional cell's vectors, in Å, are:

```
a = 10.9129 0.0141 0.0026
b = 3.0364 11.8553 -0.0065
c = 1.7543 1.8139 15.5456
```

### The strained cells

Hooke's law in Voigt's notation is σ = C ε, where the indices 1 to 6 stand for xx, yy, zz, yz, xz and xy, and a shear is the engineering strain, twice the tensor's entry. The symmetry of this cell leaves 21 independent constants. Each strain gives six stresses, and 6 strains fix them all. Each is taken with both signs, and half the difference of the two stresses is used, which cancels the stress at rest and the term of second order. In each run the first point has the atoms carried along by the strain, and the later ones relax them at a fixed cell. The last geometry is calculated again, from its own orbitals, since the stress settles later than the energy. The forces' change between such repeats is their noise, and can take them a little over the limit.

Strain 1 is ε₁ = 1%.

```
point 1
DAV:  15    -0.105381299701E+04    0.10011E-05   -0.48240E-06  1888   0.866E-03
   1 F= -.10538130E+04 E0= -.10538130E+04  d E =-.443226E-28
  in kB      -6.84959    -2.72377    -3.31326     0.77707    -0.47588     0.27816
  largest force 200.9 meV/Å
point 2
DAV:  10    -0.105384349934E+04    0.17641E-05   -0.54702E-06  2144   0.132E-02
   1 F= -.10538435E+04 E0= -.10538435E+04  d E =-.174466E-27
  in kB      -1.76731    -1.19999    -1.18480    -0.35014     0.00911     0.01646
  largest force 18.6 meV/Å
point 3
DAV:   9    -0.105384369800E+04   -0.35659E-06   -0.43256E-06  1744   0.143E-02
   1 F= -.10538437E+04 E0= -.10538437E+04  d E =-.219018E-23
  in kB      -2.14329    -1.24977    -1.29017    -0.23466    -0.05537     0.06387
  largest force 9.9 meV/Å
point 4
DAV:  11    -0.105384323191E+04    0.16580E-05   -0.31247E-06  1792   0.170E-02
   1 F= -.10538432E+04 E0= -.10538432E+04  d E =-.394833E-19
  in kB      -2.34701    -1.29756    -1.34058    -0.17601    -0.08884     0.08712
  largest force 58.1 meV/Å
point 5
DAV:  14    -0.105384368706E+04   -0.50699E-07   -0.54625E-07  1496   0.525E-03
   1 F= -.10538437E+04 E0= -.10538437E+04  d E =-.241522E-18
  in kB      -2.13463    -1.26092    -1.28595    -0.23805    -0.05020     0.05844
  largest force 9.7 meV/Å
point 6
DAV:  14    -0.105384368502E+04   -0.67099E-07   -0.46050E-07  1448   0.451E-03
   1 F= -.10538437E+04 E0= -.10538437E+04  d E =-.403085E-17
  in kB      -2.10662    -1.26760    -1.29596    -0.23867    -0.04439     0.05598
  largest force 14.7 meV/Å
point 7
DAV:  14    -0.105384369405E+04   -0.45125E-07   -0.25692E-07  1408   0.373E-03
   1 F= -.10538437E+04 E0= -.10538437E+04  d E =-.299547E-16
  in kB      -2.10240    -1.25949    -1.28868    -0.24345    -0.03807     0.06034
  largest force 9.8 meV/Å
point 8
DAV:  14    -0.105384370288E+04   -0.16073E-07   -0.17554E-07  1408   0.235E-03
   1 F= -.10538437E+04 E0= -.10538437E+04  d E =-.754712E-16
  in kB      -2.10396    -1.25342    -1.28001    -0.23836    -0.04762     0.05494
  largest force 4.6 meV/Å
point 9
DAV:  14    -0.105384370517E+04   -0.37253E-07   -0.24546E-07  1408   0.358E-03
   1 F= -.10538437E+04 E0= -.10538437E+04  d E =-.174584E-15
  in kB      -2.10200    -1.25330    -1.28089    -0.23729    -0.04802     0.05617
  largest force 8.6 meV/Å
point 10
DAV:  14    -0.105384370693E+04   -0.20875E-07   -0.12872E-07  1408   0.215E-03
   1 F= -.10538437E+04 E0= -.10538437E+04  d E =-.503017E-15
  in kB      -2.10157    -1.25855    -1.28857    -0.24133    -0.04361     0.05377
  largest force 4.3 meV/Å
point 11
DAV:  14    -0.105384370701E+04   -0.11059E-08   -0.93309E-09  1408   0.621E-04
   1 F= -.10538437E+04 E0= -.10538437E+04  d E =-.929709E-15
  in kB      -2.10135    -1.25854    -1.28858    -0.24149    -0.04356     0.05363
  largest force 2.5 meV/Å
```

The last point's cell, positions and forces are:

```
  volume of cell :     2030.75
      direct lattice vectors                 reciprocal lattice vectors
    11.021987900  0.014086900  0.002635400     0.090759565 -0.023481736 -0.007604832
     3.066715300 11.855319300 -0.006539900    -0.000105483  0.084372184 -0.009832784
     1.771885400  1.813910400 15.545614900    -0.000015431  0.000039475  0.064323974

 POSITION                                       TOTAL-FORCE (eV/Angst)
 -----------------------------------------------------------------------------------
      1.44383      0.92112      0.95085         0.000022      0.000058      0.000190
     11.02772      3.56664      4.01639         0.000102     -0.000172     -0.000008
     13.08870     11.60045     12.46043        -0.000189     -0.000015      0.000174
     12.70301      2.79038     13.66951        -0.000229     -0.000331     -0.000056
      3.33023      7.71334     12.16467         0.000109      0.000113     -0.000199
      6.23267     10.96010     13.42800         0.000393      0.000035     -0.000187
      9.49832      1.99684      8.90109         0.000020      0.000038      0.000008
     11.83082      4.89535     10.60032         0.000075      0.000082      0.000020
      5.41967      4.94460      4.45204         0.000454     -0.000002     -0.000441
      5.90025      3.18168      0.80852        -0.000026     -0.000011      0.000043
      8.67846      4.23142      6.02920        -0.000061     -0.000039      0.000123
      8.28274      5.75130      9.49946         0.000053     -0.000037      0.000221
      4.86368      6.95266      1.23433        -0.000035     -0.000041      0.000029
      4.16707      5.78633     15.28564         0.000070      0.000033      0.000009
      7.26526      7.14252     12.97661         0.000052     -0.000110      0.000099
      8.77566      3.64311     12.85171         0.000048     -0.000007      0.000105
      9.57980      2.23961      1.60297        -0.000096      0.000061      0.000093
     12.80161      6.03131      3.28106         0.000185     -0.000081      0.000635
     13.79881     10.27860      1.60661         0.000123     -0.000010     -0.000031
      2.92098      2.25359      3.39224         0.000018     -0.000061     -0.000164
     11.23514      6.60209     14.12590         0.000031      0.000051      0.000096
     11.62383      7.53487      0.17500        -0.000118     -0.000024      0.000059
      6.88027      9.46205      9.59533         0.000015     -0.000059     -0.000163
      7.51768      7.91894      6.03034        -0.000201     -0.000001     -0.000103
     10.50424      8.65248     10.98885        -0.000038     -0.000115      0.000253
      9.88748     10.18353     14.55087         0.000109     -0.000104      0.000228
      6.21563     11.50795      6.44977        -0.000090     -0.000144     -0.000056
      3.99282      8.63818      4.89107        -0.000027     -0.000071      0.000047
      7.07188      9.92783      2.48408         0.000025      0.000011      0.000051
      8.56678      6.35517      2.57260        -0.000059      0.000038     -0.000181
     11.14432      7.16334      7.27766        -0.000065     -0.000098      0.000075
     13.97866     10.40673      8.15836        -0.000136     -0.000033      0.000174
      1.58724      3.42910      6.88447        -0.000160      0.000071      0.000016
      4.80553      6.36933      8.29721        -0.000062      0.000155      0.000223
     10.78312      9.35234      3.78764         0.000050      0.000021     -0.000088
     13.22120     12.35923      5.18832         0.000080     -0.000058     -0.000039
      5.64622      2.02815     14.60046         0.000015     -0.000144     -0.000035
      9.14830     12.35545     11.09425        -0.000092     -0.000056     -0.000034
     10.20192     11.29813      0.53688        -0.000013     -0.000034      0.000116
      6.63779      1.24731      4.17026         0.000071      0.000027     -0.000054
      4.79915      4.15990     11.66292         0.000017      0.000027      0.000060
      2.51024      1.32903      9.99535        -0.000053     -0.000134      0.000051
      5.56075      2.59589      7.68653         0.000125     -0.000098      0.000123
     10.11735     10.95213      7.57099        -0.000008      0.000050     -0.000023
      3.80562      4.49505      2.12472         0.000026     -0.000087     -0.000025
     10.46545      4.54575      8.22612         0.000124     -0.000015     -0.000046
      6.38700      4.64919     13.87353        -0.000075     -0.000075     -0.000011
      9.65599      6.13361     11.92151         0.000124     -0.000135      0.000152
      5.28228      9.02374      7.37074        -0.000102     -0.000014      0.000070
     12.14662      9.17034     13.19667        -0.000048     -0.000025      0.000033
      6.21972      7.53206      3.58869        -0.000182      0.000127     -0.000133
      9.43825      8.76821      1.41076         0.000082     -0.000025     -0.000088
      3.80781      1.54973     12.46301         0.000113     -0.000348     -0.000210
     11.80623     11.79221      2.76933         0.000121      0.000042     -0.000027
      7.76258     11.99399      8.73327        -0.000161      0.000009     -0.000050
      7.92009      1.55332      6.61998         0.000121     -0.000001      0.000126
     14.93099     12.06373     14.42411         0.001225     -0.000453     -0.002155
      2.93221      5.42362      5.65216        -0.000877      0.001579      0.000287
     13.46923      6.91303      7.97708        -0.000798      0.000522      0.000248
     14.10402      8.99509     10.11942        -0.000196      0.000117      0.000368
 -----------------------------------------------------------------------------------
    total drift:                               -0.000246      0.000467      0.001373
```

Strain 1 reversed is ε₁ = −1%.

```
point 1
DAV:  13    -0.105381354960E+04   -0.20334E-05   -0.53892E-06  2040   0.212E-02
   1 F= -.10538135E+04 E0= -.10538135E+04  d E =-.263303E-15
  in kB       6.48159     2.10727     2.68728    -0.85860     0.55049    -0.33303
  largest force 225.4 meV/Å
point 2
DAV:   9    -0.105384435980E+04    0.12549E-05   -0.19388E-05  3108   0.314E-02
   1 F= -.10538444E+04 E0= -.10538444E+04  d E =-.786009E-22
  in kB       1.33675     0.48096     0.45335     0.27138     0.05154     0.00446
  largest force 8.5 meV/Å
point 3
DAV:  12    -0.105384435146E+04   -0.36338E-06   -0.36528E-06  1660   0.109E-02
   1 F= -.10538444E+04 E0= -.10538444E+04  d E =-.511183E-19
  in kB       1.49125     0.49448     0.48787     0.29624     0.04895    -0.01036
  largest force 16.9 meV/Å
point 4
DAV:  10    -0.105384449366E+04    0.41054E-06   -0.98094E-06  2084   0.155E-02
   1 F= -.10538445E+04 E0= -.10538445E+04  d E =-.132812E-16
  in kB       1.47901     0.49312     0.51134     0.27590     0.06245     0.00354
  largest force 3.4 meV/Å
point 5
DAV:  14    -0.105384448773E+04   -0.29133E-07   -0.28208E-07  1464   0.317E-03
   1 F= -.10538445E+04 E0= -.10538445E+04  d E =-.711011E-15
  in kB       1.43651     0.50469     0.50479     0.27831     0.05440     0.00253
  largest force 14.0 meV/Å
point 6
DAV:  14    -0.105384449473E+04   -0.46777E-07   -0.43282E-07  1408   0.420E-03
   1 F= -.10538445E+04 E0= -.10538445E+04  d E =-.340672E-14
  in kB       1.42462     0.50848     0.50544     0.27958     0.05267     0.00608
  largest force 5.6 meV/Å
point 7
DAV:  14    -0.105384451180E+04   -0.19645E-07   -0.31945E-07  1408   0.370E-03
   1 F= -.10538445E+04 E0= -.10538445E+04  d E =-.350079E-13
  in kB       1.45326     0.50450     0.51429     0.27826     0.05655     0.00787
  largest force 9.1 meV/Å
point 8
DAV:  14    -0.105384451490E+04    0.86075E-08   -0.17886E-07  1408   0.295E-03
   1 F= -.10538445E+04 E0= -.10538445E+04  d E =-.698822E-13
  in kB       1.43879     0.50679     0.51045     0.27732     0.05754     0.00452
  largest force 5.6 meV/Å
point 9
DAV:  14    -0.105384451347E+04   -0.11671E-07   -0.15143E-07  1408   0.293E-03
   1 F= -.10538445E+04 E0= -.10538445E+04  d E =-.104238E-12
  in kB       1.42931     0.50804     0.50864     0.27716     0.05613     0.00636
  largest force 3.1 meV/Å
point 10
DAV:  14    -0.105384451348E+04   -0.33542E-08   -0.12359E-08  1408   0.702E-04
   1 F= -.10538445E+04 E0= -.10538445E+04  d E =-.153979E-12
  in kB       1.42956     0.50848     0.50912     0.27730     0.05597     0.00649
  largest force 1.9 meV/Å
```

The last point's cell, positions and forces are:

```
  volume of cell :     1990.54
      direct lattice vectors                 reciprocal lattice vectors
    10.803730700  0.014086900  0.002635400     0.092593092 -0.023481737 -0.007604832
     3.005988300 11.855319300 -0.006539900    -0.000107614  0.084372184 -0.009832784
     1.736798600  1.813910400 15.545614900    -0.000015742  0.000039475  0.064323974

 POSITION                                       TOTAL-FORCE (eV/Angst)
 -----------------------------------------------------------------------------------
      1.45280      0.91901      0.94807         0.000034     -0.000132      0.000044
     10.77897      3.57350      4.03216        -0.000050      0.000044     -0.000037
     12.81401     11.62636     12.40979         0.000023      0.000034     -0.000224
     12.40800      2.78211     13.69329         0.000123     -0.000157     -0.000153
      3.34418      7.74258     12.16807         0.000090      0.000038     -0.000184
      6.08868     10.93006     13.41492         0.000005      0.000109      0.000139
      9.32409      2.00321      8.92072         0.000016     -0.000185     -0.000045
     11.67521      4.92083     10.59274        -0.000247     -0.000288     -0.000080
      5.31802      4.94750      4.43558        -0.000182     -0.000230      0.000142
      5.80362      3.16613      0.79662        -0.000073     -0.000173     -0.000079
      8.47735      4.24405      6.05979         0.000087      0.000011      0.000042
      8.09711      5.73268      9.53298         0.000294      0.000161      0.000041
      4.76180      6.94299      1.20761        -0.000029     -0.000048     -0.000021
      4.03682      5.76589     15.27707         0.000275      0.000029     -0.000045
      7.11992      7.14022     12.99685         0.000122     -0.000005     -0.000037
      8.63939      3.63181     12.84524        -0.000023     -0.000229     -0.000078
      9.39929      2.24615      1.60137         0.000118     -0.000048     -0.000028
     12.49351      6.03231      3.24534        -0.000087     -0.000181     -0.000293
      2.78801     10.26636      1.64798        -0.000037      0.000150      0.000187
      2.85988      2.25329      3.40273        -0.000074     -0.000085      0.000005
     11.05855      6.61949     14.13889         0.000194     -0.000089     -0.000102
     11.47841      7.57732      0.14334        -0.000159     -0.000149      0.000076
      6.74218      9.44853      9.60062        -0.000034     -0.000035     -0.000102
      7.38717      7.92986      6.01177        -0.000102     -0.000054      0.000026
     10.30002      8.65260     10.97933         0.000093     -0.000047      0.000004
      9.68037     10.17271     14.55897         0.000197      0.000269     -0.000118
      6.05652     11.48926      6.43973        -0.000256      0.000039     -0.000024
      3.84653      8.60594      4.90406         0.000146     -0.000028     -0.000006
      6.91895      9.93783      2.47281         0.000090      0.000014      0.000022
      8.42532      6.35297      2.56633         0.000093     -0.000082     -0.000139
     10.87869      7.17914      7.26897        -0.000248     -0.000120      0.000226
     13.64338     10.40059      8.15430         0.000024      0.000032      0.000119
      1.59887      3.44442      6.87561        -0.000101      0.000464     -0.000224
      4.73751      6.34668      8.32337         0.000278     -0.000284      0.000118
     10.58002      9.36198      3.80460         0.000047     -0.000086     -0.000019
     13.01091     12.37895      5.20244        -0.000064     -0.000030      0.000082
      5.55899      2.00136     14.57270        -0.000104      0.000099     -0.000067
      8.98194     12.35628     11.07906        -0.000386     -0.000409     -0.000105
     10.03577     11.29504      0.52759         0.000015      0.000163     -0.000020
      6.48561      1.24801      4.18010         0.000140      0.000125     -0.000027
      4.67810      4.14094     11.64828         0.000215     -0.000081     -0.000115
      2.37553      1.29400     10.00814         0.000171      0.000106     -0.000160
      5.40996      2.59747      7.69700         0.000075     -0.000011      0.000080
      9.91255     10.94539      7.55800        -0.000094     -0.000010     -0.000108
      3.71751      4.48683      2.10792        -0.000028     -0.000090     -0.000054
     10.27581      4.55334      8.23863        -0.000175     -0.000214      0.000047
      6.25311      4.63630     13.86288         0.000020      0.000026     -0.000208
      9.49870      6.12941     11.93141         0.000032     -0.000048      0.000060
      5.15220      8.99816      7.37648         0.000123      0.000056     -0.000097
     11.93534      9.19175     13.18175         0.000091     -0.000010      0.000082
      6.07976      7.54050      3.57782         0.000126      0.000065      0.000090
      9.28172      8.76554      1.40566        -0.000019      0.000127     -0.000007
      3.70239      1.52669     12.45783        -0.000061      0.000125     -0.000084
     11.59786     11.80082      2.79052        -0.000034     -0.000037     -0.000086
      7.57314     11.99095      8.73440        -0.000012     -0.000180     -0.000094
      7.76368      1.55468      6.63195        -0.000081      0.000097      0.000162
     14.60691     12.06052     14.45788        -0.000888     -0.000972      0.001307
      2.84327      5.49529      5.63093         0.000348      0.001399     -0.000740
     13.19112      6.91453      8.00113        -0.000175      0.000645      0.000680
     13.83262      9.00954     10.12307         0.000119      0.000400      0.000232
 -----------------------------------------------------------------------------------
    total drift:                               -0.000246      0.000429      0.001138
```

Strain 2 is ε₂ = 1%.

```
point 1
DAV:  16    -0.105381243275E+04   -0.12745E-05   -0.19368E-06  1792   0.840E-03
   1 F= -.10538124E+04 E0= -.10538124E+04  d E =-.268666E-23
  in kB      -2.78276    -7.05898    -2.68611    -0.67456     0.93929     0.54110
  largest force 159.6 meV/Å
point 2
DAV:  10    -0.105384346431E+04    0.17155E-05   -0.22207E-06  1976   0.119E-02
   1 F= -.10538435E+04 E0= -.10538435E+04  d E =-.926190E-25
  in kB      -1.22036    -1.81494    -1.29723    -0.04177    -0.41508    -0.15585
  largest force 13.6 meV/Å
point 3
DAV:   8    -0.105384367465E+04    0.90396E-07   -0.12307E-05  2304   0.129E-02
   1 F= -.10538437E+04 E0= -.10538437E+04  d E =-.662573E-19
  in kB      -1.26426    -2.22026    -1.35714    -0.13538    -0.28051    -0.09764
  largest force 13.7 meV/Å
point 4
DAV:  10    -0.105384356921E+04    0.20180E-05   -0.38137E-06  1720   0.110E-02
   1 F= -.10538436E+04 E0= -.10538436E+04  d E =-.154489E-15
  in kB      -1.29678    -2.41276    -1.42366    -0.14768    -0.23399    -0.07374
  largest force 6.5 meV/Å
point 5
DAV:  14    -0.105384363822E+04   -0.10077E-07   -0.16378E-07  1480   0.230E-03
   1 F= -.10538436E+04 E0= -.10538436E+04  d E =-.175255E-14
  in kB      -1.28121    -2.21694    -1.38659    -0.10833    -0.29390    -0.09636
  largest force 6.0 meV/Å
point 6
DAV:  14    -0.105384366906E+04   -0.34575E-07   -0.16104E-07  1440   0.281E-03
   1 F= -.10538437E+04 E0= -.10538437E+04  d E =-.236942E-13
  in kB      -1.27396    -2.12840    -1.36473    -0.09808    -0.31816    -0.11033
  largest force 3.3 meV/Å
point 7
DAV:  14    -0.105384367366E+04   -0.72250E-08   -0.11634E-07  1408   0.241E-03
   1 F= -.10538437E+04 E0= -.10538437E+04  d E =-.534288E-13
  in kB      -1.27728    -2.19672    -1.37463    -0.11274    -0.29634    -0.09979
  largest force 6.3 meV/Å
point 8
DAV:  14    -0.105384365897E+04   -0.19347E-07   -0.18996E-07  1408   0.323E-03
   1 F= -.10538437E+04 E0= -.10538437E+04  d E =-.111892E-12
  in kB      -1.29439    -2.29588    -1.38538    -0.13851    -0.26008    -0.08254
  largest force 7.0 meV/Å
point 9
DAV:  14    -0.105384367934E+04   -0.29802E-07   -0.15380E-07  1408   0.253E-03
   1 F= -.10538437E+04 E0= -.10538437E+04  d E =-.150344E-12
  in kB      -1.28530    -2.22435    -1.37840    -0.11964    -0.28628    -0.09716
  largest force 5.8 meV/Å
point 10
DAV:  14    -0.105384367931E+04    0.19500E-08   -0.10635E-08  1408   0.590E-04
   1 F= -.10538437E+04 E0= -.10538437E+04  d E =-.189005E-12
  in kB      -1.28516    -2.22430    -1.37843    -0.11983    -0.28626    -0.09720
  largest force 1.5 meV/Å
```

The last point's cell, positions and forces are:

```
  volume of cell :     2030.75
      direct lattice vectors                 reciprocal lattice vectors
    10.912859300  0.014227800  0.002635400     0.091667161 -0.023249244 -0.007604832
     3.036351800 11.973872500 -0.006539900    -0.000106538  0.083536816 -0.009832784
     1.754342000  1.832049500 15.545614900    -0.000015585  0.000039085  0.064323974

 POSITION                                       TOTAL-FORCE (eV/Angst)
 -----------------------------------------------------------------------------------
      1.45206      0.93507      0.95208        -0.000067     -0.000106     -0.000092
     10.89816      3.59531      4.02024        -0.000112      0.000012      0.000052
     12.95651     11.70095     12.44317         0.000026     -0.000278      0.000033
     12.55816      2.80199     13.67642        -0.000064     -0.000449      0.000044
      3.32781      7.80519     12.15909        -0.000056      0.000089     -0.000128
      6.17797     11.08674     13.42620         0.000163      0.000226     -0.000180
      9.41996      2.03129      8.90704         0.000134      0.000325     -0.000070
     11.74756      4.96200     10.60182        -0.000020      0.000135     -0.000036
      5.36879      5.00681      4.44061         0.000062      0.000272     -0.000020
      5.84680      3.21189      0.80472         0.000066      0.000029      0.000048
      8.57184      4.26559      6.04832         0.000007     -0.000081     -0.000003
      8.19024      5.79713      9.52051         0.000077      0.000048     -0.000063
      4.80385      7.00267      1.22176        -0.000108     -0.000208      0.000032
      4.09961      5.82617     15.27973         0.000038      0.000124     -0.000008
      7.18181      7.19312     12.98433        -0.000008     -0.000209      0.000140
      8.71840      3.70104     12.85957         0.000058      0.000184     -0.000022
      9.48489      2.24119      1.60330        -0.000156     -0.000188      0.000049
     12.63812      6.07287      3.26512        -0.000068      0.000066      0.000016
      2.78525     10.38629      1.61955        -0.000115      0.000006     -0.000088
      2.89328      2.29795      3.39498         0.000155      0.000188     -0.000058
     11.14442      6.69512     14.13966         0.000054      0.000236     -0.000076
     11.55369      7.64063      0.16488        -0.000088     -0.000016      0.000034
      6.81440      9.56433      9.59045         0.000027      0.000199     -0.000023
      7.45015      8.00193      6.01801        -0.000030      0.000082      0.000018
     10.39486      8.72764     10.99462        -0.000036     -0.000171      0.000152
      9.79009     10.28328     14.55873         0.000080     -0.000046     -0.000009
      6.13384     11.59442      6.43984        -0.000126     -0.000337      0.000205
      3.91870      8.69409      4.89420         0.000115     -0.000052      0.000099
      6.98593     10.00279      2.47489         0.000035     -0.000300      0.000162
      8.50648      6.44182      2.57337         0.000035      0.000257      0.000048
     11.00612      7.22061      7.28151        -0.000096     -0.000102     -0.000195
     13.80822     10.48945      8.15198         0.000052     -0.000168      0.000224
      1.59298      3.49045      6.88296        -0.000210     -0.000196      0.000227
      4.77557      6.44491      8.30572        -0.000029      0.000240     -0.000158
     10.68985      9.46460      3.79790         0.000009      0.000148     -0.000108
     13.11565     12.50013      5.19797         0.000027     -0.000086      0.000025
      5.61065      2.05397     14.58336         0.000078      0.000113     -0.000012
      9.06563     12.48153     11.07996        -0.000090      0.000019      0.000052
     10.11207     11.39796      0.54059         0.000006     -0.000297      0.000083
      6.56564      1.25811      4.17457         0.000067     -0.000034      0.000006
      4.73946      4.18143     11.65484        -0.000019     -0.000206      0.000088
      2.44809      1.32192      9.99805        -0.000017     -0.000151      0.000036
      5.47509      2.60058      7.68568        -0.000044     -0.000127      0.000098
     10.02379     11.08091      7.56408        -0.000006      0.000192     -0.000136
      3.75841      4.53931      2.11447         0.000112      0.000107      0.000076
     10.36495      4.59196      8.23699        -0.000105     -0.000189      0.000104
      6.31835      4.68889     13.86806         0.000073     -0.000115     -0.000028
      9.57869      6.19971     11.93157         0.000020      0.000049      0.000036
      5.21970      9.10232      7.36798         0.000051     -0.000014     -0.000236
     12.04039      9.26777     13.19605        -0.000004      0.000089      0.000049
      6.14702      7.60163      3.57960         0.000056      0.000088      0.000071
      9.36583      8.86075      1.41326         0.000160      0.000107     -0.000060
      3.76433      1.56130     12.45659        -0.000010     -0.000301      0.000235
     11.70186     11.91070      2.78247        -0.000073     -0.000014     -0.000126
      7.66520     12.10769      8.72808        -0.000071     -0.000116      0.000040
      7.84257      1.57430      6.62739        -0.000013      0.000018      0.000029
     14.77524     12.19323     14.43508         0.000360     -0.000668     -0.000391
      2.88616      5.51594      5.64334        -0.000560      0.001128     -0.000815
     13.33007      6.98149      7.98485         0.000024      0.000377      0.000377
     13.96203      9.08081     10.11304         0.000173      0.000072      0.000155
 -----------------------------------------------------------------------------------
    total drift:                               -0.000435      0.000871     -0.000535
```

Strain 2 reversed is ε₂ = −1%.

```
point 1
DAV:  16    -0.105381123185E+04    0.54367E-06   -0.58464E-06  2008   0.988E-03
   1 F= -.10538112E+04 E0= -.10538112E+04  d E =-.624362E-23
  in kB       2.04380     6.80327     1.90743     0.86686    -1.09309    -0.60682
  largest force 172.6 meV/Å
point 2
DAV:   9    -0.105384286099E+04   -0.21045E-05   -0.22180E-05  3304   0.170E-02
   1 F= -.10538429E+04 E0= -.10538429E+04  d E =-.669959E-25
  in kB       0.42808     1.55095     0.55744     0.11313     0.29999     0.14635
  largest force 4.3 meV/Å
point 3
DAV:   7    -0.105384293756E+04    0.10463E-05   -0.41768E-06  1824   0.147E-02
   1 F= -.10538429E+04 E0= -.10538429E+04  d E =-.272120E-22
  in kB       0.47067     1.63369     0.55869     0.11672     0.31401     0.12410
  largest force 4.3 meV/Å
point 4
DAV:   8    -0.105384293858E+04   -0.14266E-05   -0.94051E-06  2176   0.207E-02
   1 F= -.10538429E+04 E0= -.10538429E+04  d E =-.370779E-20
  in kB       0.47526     1.64397     0.57396     0.10575     0.31053     0.12691
  largest force 3.6 meV/Å
point 5
DAV:  14    -0.105384251057E+04    0.15258E-07   -0.78342E-07  1496   0.609E-03
   1 F= -.10538425E+04 E0= -.10538425E+04  d E =-.279718E-17
  in kB       0.48304     1.70102     0.64835     0.06064     0.31298     0.13144
  largest force 25.9 meV/Å
point 6
DAV:  14    -0.105384292377E+04    0.48363E-07   -0.99091E-07  1504   0.672E-03
   1 F= -.10538429E+04 E0= -.10538429E+04  d E =-.125640E-16
  in kB       0.47068     1.63946     0.58640     0.09882     0.30816     0.12812
  largest force 6.8 meV/Å
point 7
DAV:  14    -0.105384282336E+04   -0.11579E-06   -0.13150E-06  1456   0.718E-03
   1 F= -.10538428E+04 E0= -.10538428E+04  d E =-.197613E-16
  in kB       0.45399     1.63163     0.60703     0.08336     0.31032     0.13277
  largest force 27.5 meV/Å
point 8
DAV:  14    -0.105384291377E+04   -0.71981E-07   -0.32301E-07  1408   0.345E-03
   1 F= -.10538429E+04 E0= -.10538429E+04  d E =-.496880E-16
  in kB       0.47062     1.64236     0.58971     0.09463     0.30870     0.12682
  largest force 11.1 meV/Å
point 9
DAV:  14    -0.105384292196E+04   -0.34946E-07   -0.35558E-07  1408   0.378E-03
   1 F= -.10538429E+04 E0= -.10538429E+04  d E =-.106970E-15
  in kB       0.46896     1.63923     0.59480     0.09612     0.31160     0.13026
  largest force 18.9 meV/Å
point 10
DAV:  14    -0.105384292319E+04   -0.14785E-07   -0.21793E-07  1408   0.325E-03
   1 F= -.10538429E+04 E0= -.10538429E+04  d E =-.207309E-15
  in kB       0.47073     1.63958     0.58974     0.09616     0.31223     0.12682
  largest force 5.2 meV/Å
point 11
DAV:  14    -0.105384292327E+04   -0.19791E-08   -0.11556E-08  1408   0.612E-04
   1 F= -.10538429E+04 E0= -.10538429E+04  d E =-.360641E-15
  in kB       0.47152     1.63996     0.58995     0.09589     0.31228     0.12649
  largest force 3.7 meV/Å
```

The last point's cell, positions and forces are:

```
  volume of cell :     1990.54
      direct lattice vectors                 reciprocal lattice vectors
    10.912859300  0.013946000  0.002635400     0.091667161 -0.023718926 -0.007604832
     3.036351800 11.736766100 -0.006539900    -0.000106537  0.085224428 -0.009832784
     1.754342000  1.795771300 15.545614900    -0.000015585  0.000039874  0.064323974

 POSITION                                       TOTAL-FORCE (eV/Angst)
 -----------------------------------------------------------------------------------
      1.44033      0.91005      0.94373        -0.000001      0.000192      0.000160
     10.91422      3.53864      4.03065         0.000199      0.000042      0.000043
     12.94490     11.52563     12.42497         0.000309     -0.000078     -0.000085
     12.54684      2.76504     13.68498        -0.000284      0.000667     -0.000158
      3.35417      7.65757     12.17781        -0.000128     -0.000127      0.000165
      6.14418     10.80239     13.41727        -0.000021      0.000111      0.000164
      9.40384      1.96964      8.91367         0.000443     -0.000215      0.000134
     11.76086      4.85530     10.58978         0.000078     -0.000036      0.000185
      5.36970      4.88490      4.44814        -0.000082     -0.000299     -0.000148
      5.85938      3.13717      0.79836        -0.000170      0.000097      0.000024
      8.58638      4.20844      6.03822         0.000329     -0.000093     -0.000019
      8.19032      5.68623      9.51063         0.000096     -0.000340      0.000037
      4.82289      6.89303      1.22215        -0.000031     -0.000488     -0.000133
      4.10595      5.72674     15.28249        -0.000194     -0.000079     -0.000042
      7.20439      7.08800     12.98722        -0.000284     -0.000029     -0.000428
      8.69703      3.57305     12.83651         0.000025      0.000050      0.000154
      9.49183      2.24637      1.60299        -0.000084      0.000304     -0.000063
     12.65488      5.98725      3.25604        -0.000050     -0.000122      0.000329
      2.78084     10.14674      1.63204        -0.000210      0.000106      0.000093
      2.89121      2.20577      3.39735        -0.000108     -0.000246     -0.000062
     11.15321      6.52434     14.12281        -0.000171      0.000187      0.000028
     11.54877      7.47418      0.15363         0.000095      0.000022     -0.000007
      6.80622      9.34644      9.60667         0.000025      0.000171     -0.000014
      7.45353      7.84724      6.02744         0.000117     -0.000091     -0.000229
     10.41132      8.57648     10.97296        -0.000041     -0.000077     -0.000132
      9.77721     10.07001     14.55068         0.000080      0.000049      0.000050
      6.13463     11.40184      6.45093         0.000259      0.000292     -0.000210
      3.91898      8.54595      4.90219        -0.000003     -0.000268     -0.000109
      7.00410      9.86285      2.48326        -0.000164     -0.000271     -0.000082
      8.48722      6.26698      2.56718         0.000201     -0.000150      0.000265
     11.01609      7.12330      7.26476         0.000391     -0.000403     -0.000339
     13.80881     10.31614      8.15937         0.000169     -0.000028     -0.000231
      1.59970      3.39226      6.87632         0.000159     -0.000398      0.000098
      4.76538      6.27221      8.32134         0.000313      0.000553      0.000340
     10.67390      9.24889      3.79327         0.000013      0.000109      0.000286
     13.11597     12.23630      5.19303         0.000277      0.000126     -0.000080
      5.59225      1.97589     14.59058        -0.000158      0.000192      0.000018
      9.06290     12.23075     11.09341        -0.000092      0.000085     -0.000033
     10.12572     11.19469      0.52294        -0.000103      0.000010      0.000138
      6.55695      1.23499      4.17604        -0.000019      0.000101      0.000240
      4.73429      4.11948     11.65776        -0.000092      0.000138     -0.000206
      2.43522      1.29954     10.00536        -0.000148     -0.000100     -0.000320
      5.49469      2.59165      7.69626         0.000250      0.000026      0.000022
     10.00529     10.81722      7.56597         0.000400     -0.000104      0.000323
      3.76706      4.44129      2.11821        -0.000142      0.000094      0.000103
     10.37799      4.50749      8.22621        -0.000015      0.000114     -0.000175
      6.32224      4.59564     13.86752        -0.000020      0.000164      0.000014
      9.57718      6.06205     11.92021        -0.000042      0.000060     -0.000052
      5.21175      8.91893      7.38163         0.000161     -0.000047      0.000210
     12.04246      9.09351     13.18236        -0.000046      0.000174     -0.000168
      6.15434      7.47048      3.58890         0.000179     -0.000323      0.000008
      9.35243      8.67364      1.40270        -0.000033     -0.000182     -0.000066
      3.74350      1.51472     12.46430         0.000019      0.000141     -0.000152
     11.70185     11.68197      2.77684         0.000131      0.000021     -0.000027
      7.66905     11.87708      8.73948        -0.000094      0.000096     -0.000171
      7.84079      1.53350      6.62429         0.000251      0.000017     -0.000041
     14.76068     11.92182     14.44629        -0.000049      0.002474      0.000360
      2.89126      5.42034      5.63671        -0.002511     -0.002058      0.001865
     13.32820      6.84831      7.99854         0.000498     -0.000488     -0.001632
     13.97601      8.92732     10.13186         0.000124      0.000154     -0.000245
 -----------------------------------------------------------------------------------
    total drift:                                0.000364      0.000115     -0.000173
```

Strain 3 is ε₃ = 1%.

```
point 1
DAV:  16    -0.105381137081E+04   -0.25505E-05   -0.99599E-07  1792   0.115E-02
   1 F= -.10538114E+04 E0= -.10538114E+04  d E =-.555698E-30
  in kB      -3.35356    -2.65405    -7.15387    -0.02734    -0.15374    -0.97378
  largest force 173.1 meV/Å
point 2
DAV:   9    -0.105384018811E+04   -0.79568E-06   -0.21987E-05  3156   0.257E-02
   1 F= -.10538402E+04 E0= -.10538402E+04  d E =-.500733E-30
  in kB      -1.20028    -1.29972    -2.35373    -0.06750    -0.33168     0.32329
  largest force 12.2 meV/Å
point 3
DAV:   9    -0.105384035784E+04    0.15912E-05   -0.22114E-06  1584   0.129E-02
   1 F= -.10538404E+04 E0= -.10538404E+04  d E =-.241280E-25
  in kB      -1.29198    -1.30649    -2.70040    -0.08185    -0.33001     0.19433
  largest force 17.2 meV/Å
point 4
DAV:  10    -0.105384037719E+04    0.55055E-06   -0.63482E-06  2248   0.142E-02
   1 F= -.10538404E+04 E0= -.10538404E+04  d E =-.199893E-20
  in kB      -1.39063    -1.33717    -2.85742    -0.09991    -0.32139     0.13795
  largest force 13.2 meV/Å
point 5
DAV:  14    -0.105384020566E+04   -0.71188E-07   -0.21351E-06  1600   0.774E-03
   1 F= -.10538402E+04 E0= -.10538402E+04  d E =-.196247E-17
  in kB      -1.41331    -1.33817    -2.75285    -0.12721    -0.30412     0.18062
  largest force 29.2 meV/Å
point 6
DAV:  14    -0.105384046370E+04   -0.23028E-06   -0.17523E-06  1552   0.727E-03
   1 F= -.10538405E+04 E0= -.10538405E+04  d E =-.189122E-16
  in kB      -1.31905    -1.32830    -2.59471    -0.10016    -0.32112     0.22764
  largest force 29.1 meV/Å
point 7
DAV:  15    -0.105383791503E+04   -0.63996E-06   -0.15891E-06  1544   0.728E-03
   1 F= -.10538379E+04 E0= -.10538379E+04  d E =-.110401E-15
  in kB      -1.09593    -1.30027    -2.49006    -0.02492    -0.38491     0.23419
  largest force 70.1 meV/Å
point 8
DAV:  14    -0.105384033409E+04   -0.13207E-05   -0.55261E-06  1968   0.120E-02
   1 F= -.10538403E+04 E0= -.10538403E+04  d E =-.211093E-15
  in kB      -1.27644    -1.31554    -2.66022    -0.07698    -0.33723     0.19073
  largest force 25.6 meV/Å
point 9
DAV:  14    -0.105384045859E+04    0.56025E-07   -0.29400E-07  1504   0.309E-03
   1 F= -.10538405E+04 E0= -.10538405E+04  d E =-.722004E-15
  in kB      -1.29456    -1.31820    -2.65089    -0.08799    -0.32801     0.20116
  largest force 0.8 meV/Å
point 10
DAV:  14    -0.105384045874E+04   -0.52751E-08   -0.16619E-08  1408   0.820E-04
   1 F= -.10538405E+04 E0= -.10538405E+04  d E =-.143426E-14
  in kB      -1.29657    -1.32006    -2.65170    -0.08768    -0.32778     0.20155
  largest force 4.1 meV/Å
```

The last point's cell, positions and forces are:

```
  volume of cell :     2030.75
      direct lattice vectors                 reciprocal lattice vectors
    10.912859300  0.014086900  0.002661800     0.091667161 -0.023481736 -0.007529536
     3.036351800 11.855319300 -0.006605300    -0.000106538  0.084372184 -0.009735430
     1.754342000  1.813910400 15.701071000    -0.000015585  0.000039475  0.063687104

 POSITION                                       TOTAL-FORCE (eV/Angst)
 -----------------------------------------------------------------------------------
      1.43819      0.93170      0.92837         0.000027     -0.000008      0.000033
     10.91006      3.55070      4.08756        -0.000001     -0.000139      0.000034
     12.94712     11.61537     12.60728        -0.000282     -0.000060     -0.000276
     12.55488      2.78168     13.81053        -0.000154      0.000001     -0.000031
      3.33013      7.74517     12.27957         0.000035     -0.000137      0.000329
      6.16420     10.95264     13.54425         0.000091     -0.000086      0.000025
      9.42160      1.98946      8.96762         0.000215     -0.000029      0.000194
     11.74936      4.90254     10.68785         0.000216      0.000009      0.000225
      5.35997      4.94192      4.47293        -0.000174     -0.000110      0.000444
      5.85141      3.17674      0.80024         0.000128     -0.000038      0.000087
      8.58354      4.23861      6.11810         0.000048     -0.000076     -0.000161
      8.19572      5.73292      9.61883        -0.000027     -0.000099     -0.000081
      4.80957      6.95156      1.25759        -0.000040     -0.000073      0.000033
      4.11368      5.78916     15.43689        -0.000071     -0.000009     -0.000084
      7.19989      7.13763     13.10842         0.000045     -0.000100      0.000079
      8.70652      3.63893     12.98145         0.000024     -0.000110     -0.000053
      9.49004      2.24537      1.64645         0.000032      0.000052     -0.000029
     12.64439      6.01621      3.29010        -0.000443      0.000274     -0.000556
      2.77508     10.27398      1.63361         0.000090     -0.000035     -0.000177
      2.88664      2.24070      3.39885         0.000048      0.000070      0.000173
     11.15011      6.59357     14.24752         0.000076     -0.000040      0.000223
     11.54132      7.54545      0.16183         0.000201     -0.000011      0.000119
      6.81696      9.45347      9.66426         0.000129     -0.000041      0.000325
      7.45284      7.93068      6.06269         0.000234     -0.000129      0.000176
     10.39837      8.65893     11.12493        -0.000091     -0.000138     -0.000157
      9.78092     10.16754     14.72287        -0.000086     -0.000105     -0.000103
      6.13407     11.51404      6.53333        -0.000055     -0.000092     -0.000110
      3.92124      8.62051      4.95473        -0.000067     -0.000195     -0.000081
      6.99216      9.92443      2.50200         0.000067     -0.000070      0.000024
      8.49220      6.35426      2.60347         0.000096     -0.000040     -0.000017
     11.00970      7.17573      7.36771        -0.000038      0.000135      0.000100
     13.81430     10.38328      8.24134         0.000014      0.000122     -0.000096
      1.60063      3.45980      6.94330         0.000421     -0.000065     -0.000042
      4.77833      6.36239      8.37323         0.000041     -0.000164      0.000105
     10.68174      9.34746      3.81421         0.000132     -0.000078      0.000150
     13.10555     12.35069      5.24488         0.000197     -0.000051      0.000025
      5.59948      2.01576     14.71531         0.000037     -0.000053      0.000192
      9.06102     12.36257     11.18677         0.000115      0.000070      0.000190
     10.10591     11.30040      0.56888        -0.000056     -0.000013     -0.000239
      6.56443      1.24732      4.22870        -0.000011     -0.000053     -0.000213
      4.74049      4.16367     11.79786        -0.000088     -0.000055     -0.000100
      2.45114      1.32229     10.10960         0.000000      0.000069     -0.000181
      5.49154      2.59726      7.76557         0.000013      0.000067      0.000060
     10.01156     10.95482      7.64558         0.000141     -0.000107      0.000052
      3.76272      4.48478      2.13203         0.000136     -0.000410      0.000047
     10.37249      4.54844      8.31559         0.000137     -0.000016     -0.000116
      6.32460      4.64855     14.01459         0.000061     -0.000138      0.000042
      9.58017      6.12343     12.03489         0.000085     -0.000103      0.000098
      5.22695      9.01398      7.43297         0.000033     -0.000112      0.000313
     12.03381      9.17803     13.33963         0.000124     -0.000098     -0.000008
      6.14790      7.53486      3.62332        -0.000075     -0.000229      0.000056
      9.35648      8.75991      1.42275         0.000007     -0.000030      0.000139
      3.75774      1.54506     12.57786         0.000113     -0.000001      0.000141
     11.69756     11.79441      2.81487         0.000085      0.000002      0.000026
      7.66913     12.00252      8.82804         0.000134     -0.000142     -0.000045
      7.84130      1.55072      6.68391         0.000244     -0.000075      0.000120
     14.78096     12.05681     14.60182        -0.000212     -0.000287     -0.000457
      2.87959      5.48952      5.68369        -0.001807      0.003413     -0.001438
     13.33540      6.91283      8.05847        -0.000124      0.000225      0.000499
     13.96848      8.99552     10.21824        -0.000169     -0.000259     -0.000027
 -----------------------------------------------------------------------------------
    total drift:                               -0.001459      0.001667     -0.001724
```

Strain 3 reversed is ε₃ = −1%.

```
point 1
DAV:  15    -0.105381181955E+04    0.97376E-06   -0.57743E-06  1984   0.779E-03
   1 F= -.10538118E+04 E0= -.10538118E+04  d E =-.123002E-29
  in kB       2.69359     1.99049     6.75027     0.10490     0.20938     1.17409
  largest force 187.4 meV/Å
point 2
DAV:   9    -0.105384071664E+04   -0.17982E-05   -0.15232E-05  2864   0.180E-02
   1 F= -.10538407E+04 E0= -.10538407E+04  d E =-.209785E-14
  in kB       0.46541     0.60670     1.85988     0.13248     0.31465    -0.17432
  largest force 5.0 meV/Å
point 3
DAV:   7    -0.105384085088E+04    0.15050E-05   -0.17090E-05  2832   0.205E-02
   1 F= -.10538409E+04 E0= -.10538409E+04  d E =-.698747E-29
  in kB       0.47141     0.62112     2.00698     0.13463     0.31872    -0.19485
  largest force 3.3 meV/Å
point 4
DAV:   8    -0.105384086552E+04    0.21750E-06   -0.95465E-06  2384   0.126E-02
   1 F= -.10538409E+04 E0= -.10538409E+04  d E =-.146525E-22
  in kB       0.49394     0.63015     1.99750     0.13521     0.31791    -0.17881
  largest force 10.9 meV/Å
point 5
DAV:  14    -0.105384084486E+04   -0.80210E-07   -0.47950E-07  1504   0.471E-03
   1 F= -.10538408E+04 E0= -.10538408E+04  d E =-.746425E-18
  in kB       0.48988     0.63550     1.96585     0.13345     0.32130    -0.17111
  largest force 17.5 meV/Å
point 6
DAV:  14    -0.105384089721E+04   -0.49418E-07   -0.27469E-07  1456   0.323E-03
   1 F= -.10538409E+04 E0= -.10538409E+04  d E =-.508245E-17
  in kB       0.48236     0.63528     1.97615     0.13776     0.31715    -0.18724
  largest force 7.2 meV/Å
point 7
DAV:  14    -0.105384089341E+04   -0.78944E-08   -0.19102E-07  1432   0.256E-03
   1 F= -.10538409E+04 E0= -.10538409E+04  d E =-.420029E-16
  in kB       0.48011     0.63301     1.97866     0.13847     0.31669    -0.18388
  largest force 4.8 meV/Å
point 8
DAV:  14    -0.105384089680E+04   -0.19019E-07   -0.48609E-07  1400   0.456E-03
   1 F= -.10538409E+04 E0= -.10538409E+04  d E =-.151320E-15
  in kB       0.48790     0.63370     1.97334     0.14139     0.31768    -0.18486
  largest force 4.0 meV/Å
point 9
DAV:  14    -0.105384089034E+04   -0.27794E-07   -0.23870E-07  1408   0.414E-03
   1 F= -.10538409E+04 E0= -.10538409E+04  d E =-.382970E-15
  in kB       0.48446     0.63365     1.96870     0.14563     0.31705    -0.18462
  largest force 4.9 meV/Å
point 10
DAV:  14    -0.105384089045E+04   -0.32742E-08   -0.20535E-08  1404   0.767E-04
   1 F= -.10538409E+04 E0= -.10538409E+04  d E =-.974132E-15
  in kB       0.48447     0.63359     1.96847     0.14568     0.31696    -0.18464
  largest force 2.4 meV/Å
```

The last point's cell, positions and forces are:

```
  volume of cell :     1990.54
      direct lattice vectors                 reciprocal lattice vectors
    10.912859300  0.014086900  0.002609000     0.091667161 -0.023481736 -0.007681648
     3.036351800 11.855319300 -0.006474500    -0.000106538  0.084372184 -0.009932105
     1.754342000  1.813910400 15.390158800    -0.000015585  0.000039475  0.064973711

 POSITION                                       TOTAL-FORCE (eV/Angst)
 -----------------------------------------------------------------------------------
      1.45091      0.91731      0.96660        -0.000049      0.000388      0.000105
     10.90300      3.58604      3.96377        -0.000017     -0.000436     -0.000294
     12.94933     11.61298     12.26565         0.000881      0.000177      0.001305
     12.54979      2.78627     13.54845         0.000093      0.000777     -0.000288
      3.34941      7.71834     12.05401        -0.000226     -0.000035      0.000214
      6.15736     10.93449     13.29703        -0.000475      0.000145      0.000047
      9.40363      2.01092      8.85315         0.000050     -0.000122      0.000076
     11.75781      4.91669     10.50434         0.000022     -0.000098      0.000092
      5.38246      4.94743      4.41249        -0.000899      0.000152      0.000729
      5.85355      3.17333      0.80198         0.000085      0.000109     -0.000146
      8.57442      4.23535      5.96921        -0.000060      0.000035     -0.000046
      8.18305      5.74999      9.41340        -0.000147     -0.000347      0.000043
      4.81632      6.94579      1.18671        -0.000046     -0.000067     -0.000146
      4.09016      5.76492     15.12561        -0.000014      0.000074     -0.000121
      7.18345      7.14400     12.86282         0.000077      0.000007     -0.000138
      8.70789      3.63549     12.71503         0.000270      0.000205      0.000067
      9.48400      2.24498      1.56217        -0.000178     -0.000016      0.000062
     12.65310      6.04563      3.24028        -0.000745     -0.000184     -0.001748
      2.78993     10.26100      1.61417         0.000498      0.000009      0.001215
      2.89830      2.26391      3.39163        -0.000021     -0.000223     -0.000044
     11.14759      6.62535     14.01522        -0.000034      0.000180     -0.000010
     11.56198      7.56779      0.15819        -0.000172      0.000171     -0.000178
      6.80552      9.45629      9.53010         0.000090     -0.000062     -0.000121
      7.45286      7.91785      5.98204        -0.000142      0.000581     -0.000281
     10.40542      8.64626     10.84537         0.000017      0.000100     -0.000141
      9.78585     10.18519     14.38991         0.000024     -0.000056      0.000008
      6.13644     11.48357      6.35627        -0.000123      0.000192     -0.000054
      3.91933      8.62073      4.83923         0.000000      0.000207      0.000068
      6.99972      9.94071      2.45795        -0.000247     -0.000017     -0.000009
      8.50441      6.35414      2.53780        -0.000294     -0.000249     -0.000203
     11.00977      7.16748      7.17629         0.000238      0.000137      0.000649
     13.80451     10.42324      8.06721        -0.000055      0.000087     -0.000074
      1.58828      3.41594      6.81963         0.000519      0.000213     -0.000216
      4.76115      6.35435      8.24676         0.000460     -0.000239     -0.000327
     10.68601      9.36595      3.77763        -0.000106     -0.000056      0.000049
     13.12737     12.38816      5.14514        -0.000183     -0.000223     -0.000010
      5.60193      2.01429     14.45967         0.000029      0.000045      0.000060
      9.06791     12.34958     10.98688         0.000111      0.000540     -0.000175
     10.12946     11.29393      0.49706        -0.000282     -0.000256     -0.000073
      6.55765      1.24441      4.12376        -0.000199     -0.000005      0.000129
      4.73130      4.13673     11.51502         0.000086      0.000197     -0.000253
      2.43250      1.29711      9.89394        -0.000159      0.000061      0.000018
      5.47919      2.59585      7.61800        -0.000312      0.000132     -0.000094
     10.01994     10.94298      7.48599        -0.000211      0.000074     -0.000193
      3.76203      4.49785      2.09990         0.000076      0.000016     -0.000217
     10.36918      4.55180      8.14877         0.000130      0.000055     -0.000043
      6.31434      4.63602     13.72072         0.000176      0.000010     -0.000023
      9.57395      6.13926     11.81794        -0.000091      0.000117      0.000048
      5.20624      9.00845      7.31352         0.000021     -0.000065      0.000058
     12.04795      9.18286     13.04095         0.000097      0.000187      0.000238
      6.15530      7.53622      3.54468        -0.000100     -0.000076      0.000062
      9.36393      8.77483      1.39501        -0.000014     -0.000019     -0.000115
      3.75006      1.52973     12.34321         0.000080      0.000170     -0.000067
     11.70625     11.79926      2.74480        -0.000206      0.000111      0.000142
      7.66631     11.98201      8.63929         0.000002     -0.000035     -0.000001
      7.84301      1.55706      6.56861        -0.000210      0.000084      0.000014
     14.75665     12.06077     14.27749        -0.000455     -0.000475     -0.000353
      2.90361      5.42956      5.60092         0.000540     -0.001989      0.001145
     13.32125      6.91705      7.91783         0.001812     -0.000346     -0.000270
     13.96929      9.01323     10.02347        -0.000011     -0.000048     -0.000172
 -----------------------------------------------------------------------------------
    total drift:                               -0.000397     -0.000550     -0.000800
```

Strain 4 is ε₄ = 1.5%.

```
point 1
DAV:  13    -0.105382717821E+04   -0.11717E-05   -0.42447E-06  1984   0.170E-02
   1 F= -.10538272E+04 E0= -.10538272E+04  d E =-.236590E-19
  in kB      -1.14238     1.21477    -0.61749     0.89160    -2.98524    -0.11889
  largest force 168.6 meV/Å
point 2
DAV:  10    -0.105384488330E+04   -0.38583E-06   -0.16173E-05  2856   0.236E-02
   1 F= -.10538449E+04 E0= -.10538449E+04  d E =-.329654E-22
  in kB      -0.45589    -0.83407    -0.81903    -0.24178    -1.02869     0.02571
  largest force 16.2 meV/Å
point 3
DAV:  11    -0.105384459986E+04   -0.86069E-06   -0.19607E-05  3088   0.207E-02
   1 F= -.10538446E+04 E0= -.10538446E+04  d E =-.475781E-16
  in kB      -0.45445    -0.87368    -0.88306    -0.17100    -1.10512     0.01685
  largest force 32.3 meV/Å
point 4
DAV:  10    -0.105384493499E+04    0.17199E-05   -0.29755E-05  3080   0.214E-02
   1 F= -.10538449E+04 E0= -.10538449E+04  d E =-.274744E-14
  in kB      -0.53760    -0.83148    -0.88016    -0.16027    -1.13235     0.02780
  largest force 52.5 meV/Å
point 5
DAV:  14    -0.105384476923E+04   -0.83281E-07   -0.87460E-07  1504   0.690E-03
   1 F= -.10538448E+04 E0= -.10538448E+04  d E =-.106528E-13
  in kB      -0.58229    -0.80861    -0.87032    -0.12625    -1.20018     0.04176
  largest force 23.7 meV/Å
point 6
DAV:  14    -0.105384493249E+04    0.14021E-07   -0.47838E-07  1496   0.495E-03
   1 F= -.10538449E+04 E0= -.10538449E+04  d E =-.113897E-12
  in kB      -0.51421    -0.82555    -0.84931    -0.19949    -1.08086     0.03319
  largest force 6.3 meV/Å
point 7
DAV:  14    -0.105384496860E+04   -0.68540E-07   -0.21836E-07  1408   0.325E-03
   1 F= -.10538450E+04 E0= -.10538450E+04  d E =-.472845E-12
  in kB      -0.52081    -0.83228    -0.85360    -0.19075    -1.09736     0.03220
  largest force 5.0 meV/Å
point 8
DAV:  14    -0.105384496590E+04    0.22483E-08   -0.23579E-07  1408   0.345E-03
   1 F= -.10538450E+04 E0= -.10538450E+04  d E =-.627216E-12
  in kB      -0.52864    -0.83070    -0.85615    -0.18556    -1.10710     0.03093
  largest force 7.7 meV/Å
point 9
DAV:  14    -0.105384497515E+04   -0.11474E-07   -0.25847E-07  1408   0.324E-03
   1 F= -.10538450E+04 E0= -.10538450E+04  d E =-.121070E-11
  in kB      -0.52790    -0.82834    -0.85859    -0.18367    -1.10428     0.03474
  largest force 9.8 meV/Å
point 10
DAV:  14    -0.105384497063E+04   -0.38322E-07   -0.23175E-07  1408   0.337E-03
   1 F= -.10538450E+04 E0= -.10538450E+04  d E =-.105561E-11
  in kB      -0.51829    -0.82933    -0.85355    -0.18813    -1.09915     0.03052
  largest force 5.6 meV/Å
point 11
DAV:  14    -0.105384497066E+04   -0.10477E-08   -0.13966E-08  1408   0.731E-04
   1 F= -.10538450E+04 E0= -.10538450E+04  d E =-.131710E-11
  in kB      -0.51851    -0.82953    -0.85387    -0.18821    -1.09910     0.03051
  largest force 1.2 meV/Å
```

The last point's cell, positions and forces are:

```
  volume of cell :     2010.53
      direct lattice vectors                 reciprocal lattice vectors
    10.912859300  0.014106700  0.002741100     0.091667161 -0.023426018 -0.007429137
     3.036351800 11.855270300  0.082375000    -0.000106538  0.084450680 -0.010466164
     1.754342000  1.930502500 15.559219200    -0.000015585 -0.000442979  0.064327297

 POSITION                                       TOTAL-FORCE (eV/Angst)
 -----------------------------------------------------------------------------------
      1.45273      0.92737      0.97070        -0.000028     -0.000057     -0.000026
     10.89789      3.60648      4.03899        -0.000034      0.000011      0.000028
     12.95818     11.71508     12.50182        -0.000115     -0.000120      0.000010
     12.55800      2.88254     13.70858        -0.000025      0.000292     -0.000081
      3.33403      7.82253     12.24378         0.000135     -0.000174     -0.000159
      6.15796     11.04064     13.52178        -0.000210      0.000092      0.000133
      9.40834      2.04918      8.92945         0.000019      0.000046     -0.000050
     11.75218      4.98485     10.63227         0.000146     -0.000050     -0.000005
      5.36169      4.96772      4.48954         0.000035      0.000066      0.000007
      5.84911      3.18107      0.82652         0.000047     -0.000131      0.000025
      8.58371      4.28728      6.07209        -0.000152     -0.000117      0.000006
      8.19607      5.80999      9.55282        -0.000213     -0.000113     -0.000111
      4.83035      6.96622      1.27004        -0.000045     -0.000072      0.000013
      4.10724      5.89688     15.32652        -0.000109     -0.000026     -0.000047
      7.19641      7.24114     13.01264        -0.000067     -0.000004      0.000022
      8.70524      3.73734     12.89569         0.000055      0.000006     -0.000149
      9.49603      2.26179      1.61232         0.000014      0.000009      0.000158
     12.65872      6.06056      3.29132         0.000060      0.000061     -0.000130
      2.77131     10.27743      1.71517         0.000203     -0.000248     -0.000056
      2.88261      2.27568      3.42433         0.000048     -0.000014      0.000043
     11.13537      6.71511     14.18071         0.000079      0.000027      0.000112
     11.55069      7.56239      0.20632         0.000063      0.000063     -0.000055
      6.79774      9.51393      9.67983        -0.000075     -0.000052      0.000016
      7.45310      7.97040      6.08041         0.000001     -0.000080     -0.000176
     10.40997      8.74795     11.03324        -0.000008     -0.000060      0.000060
      9.78982     10.29346     14.62704        -0.000071     -0.000001      0.000056
      6.14500     11.55706      6.53333        -0.000094     -0.000310     -0.000080
      3.92619      8.65420      4.96169        -0.000061     -0.000046     -0.000023
      6.99910      9.94898      2.53080        -0.000013     -0.000042      0.000136
      8.50079      6.37407      2.63390        -0.000026     -0.000088      0.000024
     11.01591      7.22654      7.31421         0.000093      0.000023     -0.000083
     13.80858     10.44964      8.20534         0.000045      0.000120      0.000081
      1.58702      3.49432      6.90535         0.000004     -0.000299     -0.000006
      4.77066      6.41390      8.37654         0.000008     -0.000129     -0.000065
     10.66800      9.37387      3.86825         0.000042      0.000009     -0.000096
     13.11090     12.40834      5.28622         0.000068     -0.000050     -0.000045
      5.59548      2.11967     14.61168         0.000037     -0.000011      0.000003
      9.05656     12.44119     11.18874        -0.000048     -0.000065     -0.000056
     10.13094     11.31503      0.60747        -0.000138     -0.000118      0.000118
      6.56327      1.27390      4.18699        -0.000046      0.000075      0.000005
      4.74072      4.25000     11.68749         0.000007      0.000008     -0.000033
      2.44062      1.38628     10.01948        -0.000060      0.000008     -0.000068
      5.48589      2.65138      7.69582         0.000150      0.000043      0.000100
     10.00880     11.00363      7.67632         0.000048     -0.000002     -0.000137
      3.76860      4.50836      2.14813        -0.000053      0.000003      0.000262
     10.36886      4.60270      8.26783        -0.000009     -0.000049     -0.000078
      6.31590      4.75061     13.90603         0.000080      0.000009     -0.000092
      9.58399      6.22290     11.96200        -0.000125     -0.000049      0.000080
      5.22527      9.06361      7.43813        -0.000262      0.000004      0.000007
     12.03511      9.28674     13.24959         0.000273     -0.000231      0.000150
      6.15064      7.55723      3.64337         0.000000      0.000003      0.000022
      9.36807      8.78238      1.46501        -0.000139      0.000013      0.000164
      3.75423      1.63590     12.47877         0.000152      0.000021     -0.000172
     11.69711     11.81657      2.87181        -0.000060      0.000004      0.000049
      7.65854     12.05597      8.83777         0.000038     -0.000057     -0.000195
      7.84380      1.60075      6.63775        -0.000039     -0.000029      0.000068
     14.76249     12.15388     14.53164        -0.000641      0.000982      0.000241
      2.88387      5.52811      5.68472         0.000736      0.000834     -0.000215
     13.33105      6.96770      8.04208         0.000174      0.000085      0.000353
     13.96684      9.06672     10.18180         0.000107     -0.000026     -0.000060
 -----------------------------------------------------------------------------------
    total drift:                                0.000243     -0.000801     -0.000819
```

Strain 4 reversed is ε₄ = −1.5%.

```
point 1
DAV:  14    -0.105382766449E+04    0.28772E-05   -0.56171E-06  2032   0.145E-02
   1 F= -.10538277E+04 E0= -.10538277E+04  d E =-.431430E-15
  in kB       0.39501    -1.82851    -0.07767    -0.78163     2.92565     0.11675
  largest force 155.2 meV/Å
point 2
DAV:  10    -0.105384507944E+04    0.51217E-06   -0.27537E-06  1992   0.114E-02
   1 F= -.10538451E+04 E0= -.10538451E+04  d E =-.128235E-33
  in kB      -0.37084     0.22868     0.16198     0.32155     0.94838    -0.00438
  largest force 10.8 meV/Å
point 3
DAV:  10    -0.105384517635E+04    0.29203E-05   -0.13129E-05  2640   0.194E-02
   1 F= -.10538452E+04 E0= -.10538452E+04  d E =-.331724E-29
  in kB      -0.36841     0.06780     0.11562     0.24458     1.07508     0.01859
  largest force 28.6 meV/Å
point 4
DAV:  10    -0.105384511812E+04    0.24185E-07   -0.71685E-06  1824   0.103E-02
   1 F= -.10538451E+04 E0= -.10538451E+04  d E =-.150253E-26
  in kB      -0.35323    -0.07803     0.03993     0.20676     1.15504     0.02341
  largest force 8.0 meV/Å
point 5
DAV:  14    -0.105384519793E+04   -0.28565E-07   -0.21710E-07  1504   0.264E-03
   1 F= -.10538452E+04 E0= -.10538452E+04  d E =-.536418E-24
  in kB      -0.36449     0.10196     0.11079     0.27419     1.03330     0.00788
  largest force 3.3 meV/Å
point 6
DAV:  14    -0.105384521312E+04   -0.54788E-08   -0.18121E-07  1408   0.263E-03
   1 F= -.10538452E+04 E0= -.10538452E+04  d E =-.565088E-21
  in kB      -0.35953     0.07119     0.10107     0.25915     1.05720     0.01357
  largest force 4.0 meV/Å
point 7
DAV:  14    -0.105384520713E+04    0.41473E-09   -0.14606E-07  1408   0.215E-03
   1 F= -.10538452E+04 E0= -.10538452E+04  d E =-.314596E-18
  in kB      -0.35681     0.04470     0.09164     0.25023     1.07401     0.01463
  largest force 3.1 meV/Å
point 8
DAV:  14    -0.105384521373E+04   -0.51514E-08   -0.15984E-07  1408   0.251E-03
   1 F= -.10538452E+04 E0= -.10538452E+04  d E =-.235614E-16
  in kB      -0.35881     0.06266     0.09857     0.25695     1.06213     0.01263
  largest force 5.8 meV/Å
point 9
DAV:  14    -0.105384521437E+04    0.68540E-08   -0.35829E-07  1408   0.403E-03
   1 F= -.10538452E+04 E0= -.10538452E+04  d E =-.419146E-15
  in kB      -0.35930     0.07251     0.10014     0.25981     1.05671     0.00968
  largest force 15.1 meV/Å
point 10
DAV:  14    -0.105384520466E+04   -0.77569E-07   -0.29410E-07  1408   0.379E-03
   1 F= -.10538452E+04 E0= -.10538452E+04  d E =-.684309E-15
  in kB      -0.36433     0.06706     0.09852     0.25602     1.06146     0.01206
  largest force 8.4 meV/Å
point 11
DAV:  14    -0.105384521367E+04   -0.74942E-08   -0.17238E-07  1408   0.246E-03
   1 F= -.10538452E+04 E0= -.10538452E+04  d E =-.462599E-15
  in kB      -0.35814     0.05524     0.09679     0.25355     1.06651     0.01317
  largest force 6.6 meV/Å
point 12
DAV:  14    -0.105384521742E+04   -0.11874E-07   -0.13600E-07  1408   0.262E-03
   1 F= -.10538452E+04 E0= -.10538452E+04  d E =-.767521E-15
  in kB      -0.36155     0.06346     0.09850     0.25535     1.06286     0.01335
  largest force 2.4 meV/Å
point 13
DAV:  14    -0.105384521753E+04    0.38490E-08   -0.68106E-09  1400   0.495E-04
   1 F= -.10538452E+04 E0= -.10538452E+04  d E =-.851545E-15
  in kB      -0.36246     0.06251     0.09793     0.25535     1.06281     0.01359
  largest force 1.9 meV/Å
```

The last point's cell, positions and forces are:

```
  volume of cell :     2010.53
      direct lattice vectors                 reciprocal lattice vectors
    10.912859300  0.014067100  0.002529700     0.091667161 -0.023540097 -0.007781382
     3.036351800 11.855368300 -0.095454800    -0.000106537  0.084303180 -0.009200511
     1.754342000  1.697318300 15.532010600    -0.000015585  0.000521935  0.064327889

 POSITION                                       TOTAL-FORCE (eV/Angst)
 -----------------------------------------------------------------------------------
      1.43949      0.91948      0.92606        -0.000013      0.000015     -0.000035
     10.91132      3.53162      4.01103        -0.000054     -0.000018      0.000035
     12.94049     11.51359     12.36728        -0.000065     -0.000019     -0.000051
     12.54643      2.68422     13.65339        -0.000072     -0.000119     -0.000017
      3.34805      7.64134     12.09140         0.000024      0.000055     -0.000024
      6.16410     10.84656     13.31801         0.000246     -0.000185     -0.000040
      9.41610      1.95003      8.89133        -0.000026     -0.000021     -0.000030
     11.75524      4.83250     10.56070         0.000003     -0.000077      0.000087
      5.37896      4.92272      4.39751         0.000040      0.000008     -0.000068
      5.85542      3.16742      0.77718        -0.000019      0.000033      0.000005
      8.57314      4.18796      6.01669        -0.000024      0.000009     -0.000065
      8.18364      5.67359      9.47989        -0.000033      0.000017      0.000030
      4.79599      6.93023      1.17426        -0.000047      0.000001     -0.000006
      4.09692      5.65659     15.23664         0.000008     -0.000049      0.000014
      7.18853      7.04070     12.96050        -0.000049      0.000010      0.000031
      8.70945      3.53741     12.80059         0.000016     -0.000018      0.000060
      9.47944      2.22712      1.59348        -0.000041     -0.000011      0.000050
     12.63692      6.00151      3.23636        -0.000022      0.000065      0.000117
      2.79475     10.25701      1.53462        -0.000016     -0.000045     -0.000202
      2.90030      2.23026      3.36943        -0.000041      0.000062     -0.000018
     11.16265      6.50500     14.08206        -0.000025      0.000074     -0.000010
     11.55361      7.55271      0.11211        -0.000071      0.000074     -0.000081
      6.82351      9.39641      9.51550        -0.000001      0.000054      0.000033
      7.45258      7.87936      5.96401         0.000032      0.000004     -0.000026
     10.39551      8.55713     10.93550        -0.000038      0.000080      0.000042
      9.77819     10.06056     14.48388        -0.000031      0.000043      0.000004
      6.12383     11.44083      6.35746        -0.000074     -0.000088      0.000080
      3.91384      8.58736      4.83272        -0.000090     -0.000049      0.000029
      6.99231      9.91610      2.42819        -0.000009     -0.000100     -0.000003
      8.49484      6.33438      2.50590         0.000012     -0.000004      0.000024
     11.00629      7.11597      7.23174         0.000078      0.000011     -0.000084
     13.80790     10.35465      8.10376         0.000027     -0.000036     -0.000019
      1.60154      3.38038      6.85623        -0.000148     -0.000052      0.000053
      4.77190      6.30196      8.24450        -0.000020      0.000030      0.000064
     10.69811      9.34008      3.72305        -0.000027     -0.000090     -0.000042
     13.12131     12.33123      5.10370        -0.000027      0.000012      0.000068
      5.60655      1.90993     14.56228        -0.000002     -0.000035     -0.000093
      9.07223     12.27234     10.98444         0.000045     -0.000151      0.000160
     10.10524     11.27907      0.45777         0.000023     -0.000003     -0.000042
      6.55890      1.21951      4.16439         0.000024      0.000036     -0.000008
      4.73103      4.05196     11.62613        -0.000060     -0.000074      0.000091
      2.44264      1.23528      9.98390        -0.000004     -0.000003      0.000107
      5.48393      2.54188      7.68774         0.000003     -0.000012      0.000087
     10.02086     10.89447      7.45340        -0.000034      0.000019      0.000037
      3.75589      4.47376      2.08476        -0.000043     -0.000063      0.000025
     10.37313      4.49641      8.19722        -0.000063     -0.000039     -0.000038
      6.32359      4.53412     13.83000        -0.000051     -0.000035      0.000102
      9.57111      6.03997     11.89106        -0.000056     -0.000088     -0.000048
      5.20715      8.95835      7.30935         0.000027      0.000085     -0.000021
     12.04808      9.07537     13.12905        -0.000191      0.000432     -0.000285
      6.15196      7.51426      3.52496        -0.000023      0.000009      0.000071
      9.35220      8.75241      1.35175         0.000009     -0.000031      0.000020
      3.75296      1.43999     12.44210        -0.000128     -0.000190      0.000110
     11.70687     11.77718      2.68743         0.000049      0.000022     -0.000066
      7.67602     11.92895      8.62987        -0.000022      0.000102      0.000101
      7.83949      1.50756      6.61430         0.000038      0.000041      0.000018
     14.77475     11.96037     14.34803         0.001679     -0.000747     -0.000413
      2.89575      5.39059      5.59771        -0.000448      0.001176     -0.000221
     13.32879      6.86006      7.93542        -0.000174     -0.000020      0.000237
     13.97155      8.94056     10.06071        -0.000004     -0.000105      0.000064
 -----------------------------------------------------------------------------------
    total drift:                                0.000759     -0.001379     -0.001249
```

Strain 5 is ε₅ = 1.5%.

```
point 1
DAV:  13    -0.105381859863E+04   -0.29428E-05   -0.62582E-06  2072   0.231E-02
   1 F= -.10538186E+04 E0= -.10538186E+04  d E =-.163186E-17
  in kB       0.18353     0.53115    -1.88755    -0.85549    -0.07701    -3.89019
  largest force 105.0 meV/Å
point 2
DAV:  10    -0.105384725028E+04   -0.13916E-05   -0.14468E-05  2760   0.184E-02
   1 F= -.10538473E+04 E0= -.10538473E+04  d E =-.518355E-25
  in kB      -0.32752    -0.60602     0.05150     0.09590     0.02811    -0.64978
  largest force 21.3 meV/Å
point 3
DAV:  12    -0.105384704111E+04    0.75318E-06   -0.12564E-05  2640   0.138E-02
   1 F= -.10538470E+04 E0= -.10538470E+04  d E =-.831062E-19
  in kB      -0.34818    -0.55797    -0.13747     0.08484    -0.00040    -0.87378
  largest force 30.3 meV/Å
point 4
DAV:  11    -0.105384739093E+04   -0.42011E-07   -0.53666E-06  2208   0.108E-02
   1 F= -.10538474E+04 E0= -.10538474E+04  d E =-.248029E-17
  in kB      -0.38901    -0.54163    -0.18575     0.04779     0.00769    -0.91715
  largest force 18.6 meV/Å
point 5
DAV:  14    -0.105384722957E+04   -0.16277E-06   -0.16993E-06  1520   0.750E-03
   1 F= -.10538472E+04 E0= -.10538472E+04  d E =-.229522E-16
  in kB      -0.39619    -0.54350    -0.23878     0.05287    -0.00100    -0.96033
  largest force 6.0 meV/Å
point 6
DAV:  14    -0.105384720633E+04   -0.39850E-07   -0.34326E-07  1480   0.408E-03
   1 F= -.10538472E+04 E0= -.10538472E+04  d E =-.173157E-15
  in kB      -0.36631    -0.54996    -0.19385     0.06952     0.00051    -0.90938
  largest force 15.6 meV/Å
point 7
DAV:  14    -0.105384727499E+04   -0.32815E-07   -0.34564E-07  1408   0.369E-03
   1 F= -.10538473E+04 E0= -.10538473E+04  d E =-.550218E-15
  in kB      -0.35554    -0.55512    -0.14252     0.07366     0.00305    -0.86860
  largest force 10.3 meV/Å
point 8
DAV:  14    -0.105384730408E+04   -0.26484E-07   -0.44228E-07  1408   0.445E-03
   1 F= -.10538473E+04 E0= -.10538473E+04  d E =-.211553E-14
  in kB      -0.34233    -0.56396    -0.09169     0.08511     0.00393    -0.81633
  largest force 15.2 meV/Å
point 9
DAV:  14    -0.105384731683E+04   -0.15323E-07   -0.17353E-07  1408   0.279E-03
   1 F= -.10538473E+04 E0= -.10538473E+04  d E =-.674489E-14
  in kB      -0.35831    -0.56275    -0.11804     0.07767     0.00870    -0.83347
  largest force 9.1 meV/Å
point 10
DAV:  14    -0.105384732522E+04   -0.23763E-07   -0.12781E-07  1408   0.241E-03
   1 F= -.10538473E+04 E0= -.10538473E+04  d E =-.177678E-13
  in kB      -0.37437    -0.55628    -0.16133     0.07096     0.00781    -0.86744
  largest force 9.7 meV/Å
point 11
DAV:  14    -0.105384731639E+04   -0.58768E-07   -0.41915E-07  1432   0.374E-03
   1 F= -.10538473E+04 E0= -.10538473E+04  d E =-.417068E-13
  in kB      -0.39436    -0.54842    -0.19066     0.06658     0.01249    -0.88348
  largest force 14.7 meV/Å
point 12
DAV:  14    -0.105384738053E+04   -0.45882E-07   -0.41154E-07  1408   0.405E-03
   1 F= -.10538474E+04 E0= -.10538474E+04  d E =-.111133E-12
  in kB      -0.38011    -0.55199    -0.14786     0.06932     0.01108    -0.85809
  largest force 6.0 meV/Å
point 13
DAV:  14    -0.105384739939E+04   -0.26266E-07   -0.19834E-07  1408   0.263E-03
   1 F= -.10538474E+04 E0= -.10538474E+04  d E =-.252037E-12
  in kB      -0.38198    -0.55745    -0.14204     0.06801     0.00979    -0.84920
  largest force 5.2 meV/Å
point 14
DAV:  14    -0.105384740749E+04    0.23424E-05   -0.48038E-06  1936   0.141E-02
   1 F= -.10538474E+04 E0= -.10538474E+04  d E =-.131338E-13
  in kB      -0.33207    -0.50737    -0.09339     0.07044     0.01130    -0.85073
  largest force 4.9 meV/Å
point 15
DAV:  14    -0.105384739916E+04   -0.17004E-07   -0.66956E-08  1504   0.162E-03
   1 F= -.10538474E+04 E0= -.10538474E+04  d E =-.896340E-29
  in kB      -0.38032    -0.55581    -0.14047     0.06797     0.00970    -0.84906
  largest force 4.6 meV/Å
```

The last point's cell, positions and forces are:

```
  volume of cell :     2010.53
      direct lattice vectors                 reciprocal lattice vectors
    10.912879100  0.014086900  0.084481800     0.091729356 -0.023481737 -0.008292802
     3.036302800 11.855319300  0.016232700    -0.000032794  0.084372184 -0.009832538
     1.870934100  1.813910400 15.558772500    -0.000498042  0.000039476  0.064327710

 POSITION                                       TOTAL-FORCE (eV/Angst)
 -----------------------------------------------------------------------------------
      1.45898      0.92148      0.97107         0.000280     -0.000032      0.000139
     10.93272      3.57246      4.10049         0.000232      0.000032      0.000106
     13.06730     11.61396     12.51989        -0.000258     -0.000160      0.000037
     12.66141      2.79736     13.79898         0.000044     -0.000032     -0.000013
      3.44948      7.71951     12.17454         0.000131      0.000040      0.000157
      6.26687     10.94519     13.48717         0.000132     -0.000214      0.000032
      9.44665      2.00295      8.97959         0.000110      0.000011      0.000212
     11.83468      4.90236     10.65767         0.000063      0.000070      0.000145
      5.39717      4.93507      4.47761        -0.000065     -0.000055      0.000014
      5.86295      3.15870      0.82748         0.000022      0.000035      0.000047
      8.61639      4.25056      6.12227         0.000066     -0.000031     -0.000127
      8.26388      5.76493      9.59963        -0.000075      0.000031      0.000106
      4.85239      6.94577      1.26008        -0.000031     -0.000058      0.000040
      4.22527      5.77997     15.32978        -0.000002     -0.000053     -0.000025
      7.29376      7.14507     13.05870         0.000037     -0.000051     -0.000071
      8.82113      3.63834     12.89751        -0.000106      0.000018     -0.000061
      9.50272      2.25469      1.68170         0.000022     -0.000101      0.000059
     12.67370      6.04194      3.35713        -0.000056     -0.000197     -0.000184
      2.79592     10.26108      1.64863        -0.000072     -0.000235     -0.000028
      2.91602      2.24945      3.41517         0.000207     -0.000133     -0.000198
     11.24939      6.61304     14.20764         0.000064      0.000173      0.000152
     11.56462      7.55593      0.22519        -0.000153     -0.000116      0.000089
      6.85664      9.44214      9.64805         0.000271     -0.000096      0.000096
      7.48894      7.92070      6.06453         0.000019     -0.000081      0.000099
     10.51015      8.66509     11.06401        -0.000048     -0.000013      0.000035
      9.90930     10.18826     14.63925        -0.000017     -0.000135      0.000097
      6.18436     11.49593      6.50156         0.000079     -0.000112     -0.000099
      3.95284      8.61999      4.94346         0.000030     -0.000174      0.000068
      7.01124      9.93488      2.53718        -0.000072     -0.000101     -0.000098
      8.52816      6.35384      2.62255        -0.000113      0.000102     -0.000092
     11.07633      7.16739      7.34458        -0.000001     -0.000016      0.000165
     13.84717     10.40763      8.26206         0.000028     -0.000115      0.000159
      1.63532      3.42080      6.87774         0.000372      0.000072      0.000079
      4.82458      6.35001      8.35194         0.000257     -0.000067      0.000174
     10.68391      9.36252      3.87265        -0.000046     -0.000167      0.000038
     13.14594     12.36645      5.27926         0.000123     -0.000056     -0.000016
      5.71883      2.00204     14.61912         0.000059     -0.000147      0.000093
      9.14140     12.33935     11.13212         0.000269     -0.000075      0.000160
     10.14356     11.30769      0.60543        -0.000289     -0.000166     -0.000011
      6.58771      1.26013      4.24240        -0.000031      0.000085      0.000006
      4.84887      4.14630     11.69762         0.000069      0.000005     -0.000053
      2.50809      1.30950     10.05548         0.000027     -0.000053     -0.000078
      5.52045      2.59504      7.74660         0.000212      0.000023      0.000137
     10.06357     10.94527      7.62377         0.000079     -0.000058      0.000188
      3.78873      4.49175      2.14379         0.000054      0.000101     -0.000010
     10.42033      4.54748      8.30674        -0.000042     -0.000037      0.000124
      6.42993      4.63324     13.91251         0.000170      0.000028      0.000112
      9.67964      6.14494     11.99866         0.000073      0.000019      0.000002
      5.25737      9.00716      7.42055         0.000079     -0.000085     -0.000140
     12.15701      9.18047     13.27198        -0.000103      0.000063      0.000214
      6.17788      7.52882      3.63098         0.000086      0.000040      0.000102
      9.38000      8.77654      1.47467         0.000022     -0.000277     -0.000114
      3.85440      1.53786     12.49873         0.000037     -0.000077      0.000277
     11.71665     11.80046      2.86808         0.000084     -0.000052      0.000109
      7.71431     11.97923      8.79380         0.000197     -0.000067      0.000092
      7.88151      1.56293      6.68858        -0.000119      0.000005      0.000061
     14.86408     12.07062     14.55128        -0.000241     -0.000092      0.000285
      2.91409      5.46017      5.65193        -0.002651      0.003533     -0.001394
     13.38639      6.90544      8.09044         0.000540     -0.000953     -0.001678
     14.03859      9.00083     10.21996        -0.000055      0.000251      0.000185
 -----------------------------------------------------------------------------------
    total drift:                               -0.000549      0.001221     -0.000185
```

Strain 5 reversed is ε₅ = −1.5%.

```
point 1
DAV:  16    -0.105381795009E+04    0.28010E-05   -0.21286E-06  1792   0.140E-02
   1 F= -.10538180E+04 E0= -.10538180E+04  d E =-.123694E-13
  in kB      -0.75170    -1.20304     1.31806     0.90382     0.16012     3.95238
  largest force 109.8 meV/Å
point 2
DAV:  10    -0.105384664812E+04    0.13040E-06   -0.46778E-06  2048   0.116E-02
   1 F= -.10538466E+04 E0= -.10538466E+04  d E =-.513555E-31
  in kB      -0.35249    -0.16357    -0.70195    -0.06962    -0.00100     0.74069
  largest force 7.6 meV/Å
point 3
DAV:   9    -0.105384680537E+04    0.30028E-06   -0.38268E-06  1728   0.134E-02
   1 F= -.10538468E+04 E0= -.10538468E+04  d E =-.685927E-26
  in kB      -0.48580    -0.22575    -0.72178    -0.00480    -0.00804     0.89178
  largest force 8.5 meV/Å
point 4
DAV:  11    -0.105384649308E+04    0.45604E-06   -0.12776E-05  2720   0.142E-02
   1 F= -.10538465E+04 E0= -.10538465E+04  d E =-.422663E-22
  in kB      -0.57045    -0.25582    -0.71264     0.02849    -0.01267     0.97230
  largest force 13.9 meV/Å
point 5
DAV:  14    -0.105384678105E+04   -0.86053E-07   -0.95930E-07  1496   0.668E-03
   1 F= -.10538468E+04 E0= -.10538468E+04  d E =-.707154E-21
  in kB      -0.48793    -0.22285    -0.69970    -0.00719    -0.00614     0.89589
  largest force 21.6 meV/Å
point 6
DAV:  14    -0.105384681709E+04   -0.18066E-07   -0.26647E-07  1432   0.358E-03
   1 F= -.10538468E+04 E0= -.10538468E+04  d E =-.221480E-18
  in kB      -0.46874    -0.21977    -0.69757    -0.00956    -0.00559     0.88065
  largest force 3.1 meV/Å
point 7
DAV:  14    -0.105384682662E+04   -0.20111E-07   -0.27687E-07  1408   0.352E-03
   1 F= -.10538468E+04 E0= -.10538468E+04  d E =-.172786E-17
  in kB      -0.46780    -0.21606    -0.70238    -0.01499    -0.00450     0.87733
  largest force 9.7 meV/Å
point 8
DAV:  14    -0.105384682095E+04   -0.50204E-08   -0.30048E-07  1408   0.405E-03
   1 F= -.10538468E+04 E0= -.10538468E+04  d E =-.103807E-16
  in kB      -0.46192    -0.21591    -0.70259    -0.01477    -0.00792     0.87258
  largest force 3.2 meV/Å
point 9
DAV:  14    -0.105384681950E+04   -0.37820E-07   -0.13208E-07  1408   0.224E-03
   1 F= -.10538468E+04 E0= -.10538468E+04  d E =-.426465E-16
  in kB      -0.46638    -0.22179    -0.70098    -0.01489    -0.00741     0.87555
  largest force 4.7 meV/Å
point 10
DAV:  14    -0.105384681950E+04    0.22555E-09   -0.12800E-08  1408   0.660E-04
   1 F= -.10538468E+04 E0= -.10538468E+04  d E =-.109095E-15
  in kB      -0.46501    -0.22044    -0.69983    -0.01491    -0.00745     0.87548
  largest force 3.5 meV/Å
```

The last point's cell, positions and forces are:

```
  volume of cell :     2010.53
      direct lattice vectors                 reciprocal lattice vectors
    10.912839500  0.014086900 -0.079211000     0.091615278 -0.023481736 -0.006917717
     3.036400800 11.855319300 -0.029312500    -0.000180294  0.084372184 -0.009834137
     1.637749900  1.813910400 15.532457300     0.000466871  0.000039475  0.064327476

 POSITION                                       TOTAL-FORCE (eV/Angst)
 -----------------------------------------------------------------------------------
      1.43268      0.92655      0.92519        -0.000016     -0.000113      0.000221
     10.87582      3.56821      3.94884        -0.000246     -0.000370     -0.000015
     12.83327     11.61382     12.34938        -0.000228      0.000113     -0.000204
     12.44473      2.77513     13.56136        -0.000015      0.000195      0.000270
      3.23231      7.74264     12.15807        -0.000047     -0.000161      0.000191
      6.05041     10.94559     13.35872         0.000261     -0.000054      0.000127
      9.37519      1.99649      8.84292         0.000055      0.000033     -0.000009
     11.67304      4.91667     10.53354        -0.000110     -0.000097     -0.000048
      5.34637      4.95510      4.40766        -0.000938      0.000165      0.000685
      5.84136      3.18981      0.77637        -0.000020     -0.000061      0.000052
      8.53952      4.22323      5.96667        -0.000105      0.000028      0.000087
      8.11599      5.71858      9.43300        -0.000176     -0.000233      0.000121
      4.77433      6.95063      1.18269         0.000085      0.000105      0.000049
      3.97927      5.77413     15.23287        -0.000020     -0.000022      0.000084
      7.09175      7.13742     12.91365        -0.000051      0.000033      0.000015
      8.59472      3.63657     12.80003        -0.000082     -0.000008      0.000126
      9.47187      2.23476      1.52447        -0.000015      0.000061      0.000093
     12.62572      6.02145      3.17589        -0.000525      0.000044     -0.001399
      2.77133     10.27396      1.60313        -0.000133      0.000141     -0.000218
      2.86640      2.25689      3.37834         0.000083      0.000090      0.000216
     11.04936      6.60644     14.05504        -0.000244      0.000327      0.000147
     11.54084      7.55744      0.09393         0.000109      0.000317     -0.000018
      6.76175      9.46761      9.54738         0.000025     -0.000026      0.000002
      7.41608      7.92886      5.97922        -0.000021     -0.000038      0.000017
     10.29670      8.63969     10.90476        -0.000173      0.000017     -0.000109
      9.66017     10.16555     14.47080        -0.000084      0.000223      0.000074
      6.08441     11.50203      6.38869         0.000148     -0.000064      0.000021
      3.88824      8.62336      4.84858         0.000218      0.000301     -0.000133
      6.98147      9.93045      2.41937        -0.000045     -0.000073      0.000025
      8.46837      6.35445      2.51765         0.000036      0.000104      0.000005
     10.94436      7.17378      7.19921        -0.000336      0.000318      0.000529
     13.76843     10.39658      8.04587         0.000005      0.000076      0.000152
      1.55077      3.45056      6.88409         0.000690      0.000680     -0.000387
      4.71598      6.36505      8.26662         0.000007     -0.000151     -0.000108
     10.68229      9.35145      3.71864        -0.000117      0.000216     -0.000052
     13.08613     12.37367      5.11148         0.000020      0.000033     -0.000077
      5.48342      2.02850     14.55545        -0.000033     -0.000040      0.000165
      8.98534     12.37100     11.04238        -0.000052      0.000037      0.000095
     10.09611     11.28516      0.45769        -0.000052     -0.000039      0.000062
      6.53400      1.23164      4.10930        -0.000012      0.000030      0.000029
      4.62574      4.15422     11.61429         0.000296     -0.000108     -0.000082
      2.37454      1.31005      9.94978         0.000051      0.000067      0.000027
      5.44786      2.59721      7.63648        -0.000114      0.000105     -0.000112
      9.96519     10.95165      7.50737        -0.000031      0.000011      0.000052
      3.73565      4.49084      2.08899        -0.000110      0.000094      0.000080
     10.32066      4.55096      8.15798        -0.000002     -0.000048      0.000006
      6.21008      4.65210     13.82307        -0.000068      0.000036      0.000023
      9.47602      6.11789     11.85403        -0.000061      0.000004     -0.000001
      5.17429      9.01481      7.32493         0.000045      0.000009      0.000053
     11.92791      9.18084     13.10719        -0.000099     -0.000026      0.000017
      6.12497      7.54351      3.53568         0.000125     -0.000102     -0.000078
      9.34172      8.75737      1.34144         0.000016      0.000176     -0.000026
      3.65294      1.53779     12.42309        -0.000145      0.000161      0.000001
     11.68776     11.79347      2.69193         0.000086      0.000030     -0.000088
      7.61895     12.00476      8.67454         0.000044      0.000086     -0.000033
      7.80103      1.54402      6.56431        -0.000032      0.000047      0.000054
     14.66817     12.05608     14.33189         0.001933     -0.002634     -0.001131
      2.87187      5.45240      5.63547        -0.000233     -0.000113     -0.000077
     13.27125      6.92242      7.88645         0.000400     -0.000132      0.000084
     13.89795      9.00543     10.02068         0.000048      0.000203      0.000349
 -----------------------------------------------------------------------------------
    total drift:                               -0.000534      0.000519      0.000582
```

Strain 6 is ε₆ = 1.5%.

```
point 1
DAV:  13    -0.105382661007E+04    0.15883E-05   -0.43837E-06  2000   0.180E-02
   1 F= -.10538266E+04 E0= -.10538266E+04  d E =-.164492E-22
  in kB       0.89543    -1.43476    -0.46956    -3.06833     0.84856    -0.91122
  largest force 88.1 meV/Å
point 2
DAV:  10    -0.105384582966E+04   -0.45184E-08   -0.18652E-05  2976   0.206E-02
   1 F= -.10538458E+04 E0= -.10538458E+04  d E =-.625654E-31
  in kB      -0.82561    -0.42375    -0.57507    -0.89951    -0.26734     0.07860
  largest force 21.3 meV/Å
point 3
DAV:  11    -0.105384541726E+04   -0.25807E-05   -0.87885E-06  2464   0.117E-02
   1 F= -.10538454E+04 E0= -.10538454E+04  d E =-.862286E-24
  in kB      -0.97514    -0.56386    -0.55300    -1.00389    -0.22131     0.09100
  largest force 45.8 meV/Å
point 4
DAV:  12    -0.105384593538E+04   -0.10070E-05   -0.15283E-05  2528   0.129E-02
   1 F= -.10538459E+04 E0= -.10538459E+04  d E =-.140936E-17
  in kB      -0.81124    -0.53629    -0.56730    -0.99570    -0.20692     0.05928
  largest force 11.5 meV/Å
point 5
DAV:  14    -0.105384586235E+04    0.35441E-07   -0.14900E-06  1512   0.731E-03
   1 F= -.10538459E+04 E0= -.10538459E+04  d E =-.264339E-15
  in kB      -0.88438    -0.54689    -0.55617    -0.99943    -0.20994     0.07541
  largest force 11.9 meV/Å
point 6
DAV:  14    -0.105384547957E+04   -0.35245E-07   -0.72540E-07  1480   0.533E-03
   1 F= -.10538455E+04 E0= -.10538455E+04  d E =-.583958E-15
  in kB      -0.87424    -0.63610    -0.54356    -1.09242    -0.14752     0.06129
  largest force 19.9 meV/Å
point 7
DAV:  14    -0.105384584902E+04   -0.10378E-06   -0.78203E-07  1472   0.606E-03
   1 F= -.10538458E+04 E0= -.10538458E+04  d E =-.225598E-14
  in kB      -0.86885    -0.56719    -0.55369    -1.03548    -0.18608     0.06256
  largest force 22.2 meV/Å
point 8
DAV:  14    -0.105384591131E+04   -0.17644E-07   -0.36491E-07  1416   0.461E-03
   1 F= -.10538459E+04 E0= -.10538459E+04  d E =-.208137E-14
  in kB      -0.82316    -0.59106    -0.56790    -1.06641    -0.16287     0.03290
  largest force 8.1 meV/Å
point 9
DAV:  14    -0.105384595051E+04   -0.38563E-09   -0.32129E-07  1408   0.413E-03
   1 F= -.10538460E+04 E0= -.10538460E+04  d E =-.467499E-14
  in kB      -0.85449    -0.54650    -0.56307    -1.01984    -0.19484     0.05615
  largest force 11.4 meV/Å
point 10
DAV:  14    -0.105384596146E+04   -0.69049E-08   -0.22546E-07  1408   0.336E-03
   1 F= -.10538460E+04 E0= -.10538460E+04  d E =-.344337E-14
  in kB      -0.85782    -0.53357    -0.56337    -0.99907    -0.20792     0.06544
  largest force 9.6 meV/Å
point 11
DAV:  14    -0.105384599619E+04   -0.13082E-07   -0.19576E-07  1408   0.307E-03
   1 F= -.10538460E+04 E0= -.10538460E+04  d E =-.509962E-14
  in kB      -0.84757    -0.54699    -0.57015    -1.00747    -0.19900     0.05755
  largest force 9.2 meV/Å
point 12
DAV:  14    -0.105384604437E+04   -0.30421E-07   -0.24644E-07  1408   0.330E-03
   1 F= -.10538460E+04 E0= -.10538460E+04  d E =-.558663E-14
  in kB      -0.83904    -0.54952    -0.57492    -1.00229    -0.19905     0.05494
  largest force 7.3 meV/Å
point 13
DAV:  16    -0.105384604513E+04   -0.16057E-05   -0.17701E-06  1792   0.794E-03
   1 F= -.10538460E+04 E0= -.10538460E+04  d E =-.651613E-19
  in kB      -0.82406    -0.53356    -0.56040    -1.00337    -0.19946     0.05478
  largest force 9.2 meV/Å
point 14
DAV:  14    -0.105384618233E+04    0.28049E-07   -0.44059E-07  1504   0.401E-03
   1 F= -.10538462E+04 E0= -.10538462E+04  d E =-.182345E-28
  in kB      -0.80741    -0.53627    -0.57826    -0.99061    -0.21413     0.04518
  largest force 8.7 meV/Å
point 15
DAV:  14    -0.105384613340E+04   -0.16043E-07   -0.15526E-07  1504   0.271E-03
   1 F= -.10538461E+04 E0= -.10538461E+04  d E =-.972651E-24
  in kB      -0.82725    -0.53920    -0.57883    -0.99575    -0.20681     0.05087
  largest force 8.1 meV/Å
point 16
DAV:  14    -0.105384616994E+04   -0.42586E-07   -0.41043E-07  1464   0.442E-03
   1 F= -.10538462E+04 E0= -.10538462E+04  d E =-.488489E-21
  in kB      -0.82966    -0.54734    -0.59118    -0.99106    -0.20753     0.04967
  largest force 3.9 meV/Å
point 17
DAV:  14    -0.105384617006E+04   -0.21755E-08   -0.20532E-08  1408   0.948E-04
   1 F= -.10538462E+04 E0= -.10538462E+04  d E =-.214256E-19
  in kB      -0.83053    -0.54805    -0.59217    -0.99114    -0.20762     0.04952
  largest force 4.7 meV/Å
```

The last point's cell, positions and forces are:

```
  volume of cell :     2010.53
      direct lattice vectors                 reciprocal lattice vectors
    10.912965000  0.095933300  0.002635400     0.091848440 -0.024170600 -0.007604831
     3.125266700 11.878091900 -0.006539900    -0.000739370  0.084377729 -0.009832785
     1.767946300  1.827068000 15.545614900    -0.000015882  0.000039595  0.064323974

 POSITION                                       TOTAL-FORCE (eV/Angst)
 -----------------------------------------------------------------------------------
      1.47383      0.90043      0.96916         0.000058      0.000057      0.000036
     10.91598      3.67611      4.00870         0.000027      0.000537      0.000270
     13.02505     11.69910     12.45378        -0.000016      0.000112     -0.000046
     12.58206      2.89078     13.69630         0.000053      0.000056     -0.000053
      3.38398      7.72855     12.16040         0.000015     -0.000008     -0.000018
      6.26667     11.00378     13.40885        -0.000005      0.000117      0.000008
      9.42588      2.07342      8.92072        -0.000088      0.000008     -0.000033
     11.78955      4.98664     10.59886        -0.000239      0.000209     -0.000153
      5.41230      4.98890      4.43351        -0.000067      0.000148      0.000095
      5.87611      3.20318      0.79250        -0.000107      0.000071      0.000039
      8.59833      4.30195      6.05829        -0.000176     -0.000038      0.000080
      8.22940      5.82220      9.52982        -0.000017     -0.000002      0.000011
      4.86029      6.97335      1.21250         0.000079      0.000017      0.000078
      4.13466      5.80062     15.28965         0.000047     -0.000018      0.000032
      7.22335      7.19473     12.99498         0.000039     -0.000026      0.000025
      8.75120      3.70345     12.84704         0.000061      0.000034      0.000037
      9.50260      2.30222      1.60696         0.000003      0.000112      0.000118
     12.69177      6.14039      3.28356         0.000178      0.000007      0.000451
      2.85936     10.27091      1.60395         0.000049      0.000214     -0.000040
      2.91708      2.28542      3.39513        -0.000077      0.000099     -0.000012
     11.19638      6.69536     14.14200         0.000023      0.000073     -0.000020
     11.60981      7.62958      0.16000        -0.000069      0.000066     -0.000087
      6.89281      9.51279      9.58302        -0.000094     -0.000010     -0.000029
      7.51903      7.97132      6.00034        -0.000076      0.000043      0.000046
     10.45129      8.72738     10.99944        -0.000014     -0.000012     -0.000062
      9.85519     10.26494     14.57584         0.000060      0.000048     -0.000074
      6.21639     11.55151      6.43758        -0.000092      0.000012     -0.000035
      3.98307      8.66815      4.89506         0.000089      0.000030     -0.000064
      7.04722      9.98457      2.48050         0.000071      0.000064      0.000012
      8.56485      6.41976      2.56775        -0.000019      0.000010     -0.000031
     11.05304      7.24317      7.28606         0.000021     -0.000050      0.000030
     13.88848     10.51436      8.16630        -0.000143     -0.000078     -0.000145
      1.61202      3.43442      6.86985        -0.000183     -0.000023     -0.000062
      4.82996      6.40734      8.28938         0.000067      0.000016     -0.000208
     10.75733      9.44670      3.80446        -0.000067      0.000071     -0.000059
     13.21862     12.46913      5.18977        -0.000077      0.000105     -0.000010
      5.63254      2.05816     14.57250         0.000039      0.000100      0.000024
      9.16510     12.41190     11.06947        -0.000011      0.000031     -0.000085
     10.19356     11.37333      0.54707         0.000005      0.000042     -0.000052
      6.57311      1.31297      4.18509        -0.000033      0.000068     -0.000009
      4.76951      4.18595     11.64733        -0.000003      0.000056      0.000048
      2.45319      1.34397     10.00226        -0.000019     -0.000004      0.000085
      5.48751      2.63954      7.69060        -0.000113     -0.000096     -0.000089
     10.11613     11.02619      7.55370        -0.000191      0.000084     -0.000067
      3.79349      4.52099      2.11371        -0.000172      0.000343     -0.000019
     10.39870      4.61962      8.24079        -0.000233      0.000106     -0.000029
      6.35148      4.68758     13.85951        -0.000012      0.000211      0.000024
      9.62079      6.20663     11.94168        -0.000176      0.000267     -0.000172
      5.29698      9.06175      7.36148        -0.000040      0.000046      0.000002
     12.09828      9.26536     13.19705         0.000053     -0.000019      0.000097
      6.19950      7.57668      3.56861        -0.000120      0.000190      0.000042
      9.43207      8.84463      1.42277        -0.000072     -0.000006     -0.000061
      3.77726      1.57630     12.45486         0.000315     -0.000292      0.000178
     11.79285     11.88166      2.78253        -0.000177      0.000147     -0.000023
      7.75930     12.04923      8.71979        -0.000052     -0.000014      0.000025
      7.85862      1.61772      6.63445        -0.000087      0.000067      0.000005
     14.86259     12.18340     14.42216        -0.000091      0.001242     -0.000207
      2.93166      5.45197      5.65278         0.002122     -0.004062      0.000940
     13.38014      7.01585      7.98133        -0.000091     -0.000392     -0.000442
     14.02867      9.09744     10.12167        -0.000156     -0.000184     -0.000341
 -----------------------------------------------------------------------------------
    total drift:                                0.000614     -0.002360      0.000332
```

Strain 6 reversed is ε₆ = −1.5%.

```
point 1
DAV:  14    -0.105382555271E+04    0.55261E-06   -0.45803E-06  1944   0.158E-02
   1 F= -.10538256E+04 E0= -.10538256E+04  d E =-.215966E-15
  in kB      -1.57533     0.84891    -0.29652     3.14255    -0.82350     0.84973
  largest force 82.9 meV/Å
point 2
DAV:  11    -0.105384531885E+04   -0.12377E-05   -0.13341E-05  2600   0.135E-02
   1 F= -.10538453E+04 E0= -.10538453E+04  d E =-.949966E-25
  in kB       0.09534    -0.18485    -0.25757     0.95085     0.29365    -0.09049
  largest force 13.5 meV/Å
point 3
DAV:  10    -0.105384511036E+04    0.25699E-06   -0.13067E-05  2568   0.223E-02
   1 F= -.10538451E+04 E0= -.10538451E+04  d E =-.165900E-22
  in kB       0.04378    -0.19899    -0.28756     1.07758     0.22136    -0.04740
  largest force 39.5 meV/Å
point 4
DAV:  14    -0.105384550782E+04    0.37639E-06   -0.17444E-06  1520   0.685E-03
   1 F= -.10538455E+04 E0= -.10538455E+04  d E =-.633633E-20
  in kB      -0.05527    -0.17293    -0.25999     1.11295     0.19966     0.00199
  largest force 5.0 meV/Å
point 5
DAV:  14    -0.105384552245E+04   -0.89276E-08   -0.27732E-07  1496   0.415E-03
   1 F= -.10538455E+04 E0= -.10538455E+04  d E =-.272090E-18
  in kB      -0.04795    -0.19493    -0.27269     1.07705     0.20587    -0.01830
  largest force 8.6 meV/Å
point 6
DAV:  14    -0.105384557415E+04    0.46930E-08   -0.19037E-07  1456   0.311E-03
   1 F= -.10538456E+04 E0= -.10538456E+04  d E =-.230949E-17
  in kB      -0.01768    -0.19613    -0.26452     1.04527     0.22089    -0.03523
  largest force 4.4 meV/Å
point 7
DAV:  14    -0.105384561541E+04   -0.76303E-07   -0.43148E-07  1408   0.379E-03
   1 F= -.10538456E+04 E0= -.10538456E+04  d E =-.245756E-16
  in kB      -0.00699    -0.19821    -0.25419     1.03107     0.22692    -0.03700
  largest force 10.2 meV/Å
point 8
DAV:  14    -0.105384562066E+04   -0.81127E-08   -0.17186E-07  1408   0.303E-03
   1 F= -.10538456E+04 E0= -.10538456E+04  d E =-.148835E-15
  in kB      -0.02562    -0.19742    -0.25355     1.04337     0.22014    -0.02555
  largest force 6.2 meV/Å
point 9
DAV:  14    -0.105384565997E+04   -0.45831E-07   -0.41735E-07  1448   0.506E-03
   1 F= -.10538457E+04 E0= -.10538457E+04  d E =-.540208E-15
  in kB      -0.05706    -0.19915    -0.24480     1.05026     0.21432    -0.01059
  largest force 6.2 meV/Å
point 10
DAV:  15    -0.105384557515E+04   -0.93046E-06   -0.85349E-06  2304   0.101E-02
   1 F= -.10538456E+04 E0= -.10538456E+04  d E =-.585339E-16
  in kB       0.01376    -0.16414    -0.23437     1.04483     0.22073    -0.03518
  largest force 7.8 meV/Å
point 11
DAV:  14    -0.105384570490E+04   -0.45853E-07   -0.66161E-07  1504   0.458E-03
   1 F= -.10538457E+04 E0= -.10538457E+04  d E =-.333343E-31
  in kB      -0.03555    -0.18923    -0.23096     1.02885     0.22874    -0.02091
  largest force 2.4 meV/Å
point 12
DAV:  14    -0.105384570497E+04   -0.71304E-09   -0.14660E-08  1504   0.653E-04
   1 F= -.10538457E+04 E0= -.10538457E+04  d E =-.173524E-27
  in kB      -0.03673    -0.19035    -0.23101     1.02892     0.22903    -0.02062
  largest force 2.6 meV/Å
```

The last point's cell, positions and forces are:

```
  volume of cell :     2010.53
      direct lattice vectors                 reciprocal lattice vectors
    10.912753600 -0.067759500  0.002635400     0.091496195 -0.022795515 -0.007604832
     2.947436900 11.832546700 -0.006539900     0.000526283  0.084376131 -0.009832784
     1.740737700  1.800752800 15.545614900    -0.000015290  0.000039361  0.064323974

 POSITION                                       TOTAL-FORCE (eV/Angst)
 -----------------------------------------------------------------------------------
      1.41538      0.94703      0.92376        -0.000465      0.000940      0.001202
     10.89761      3.45745      4.04437         0.000510     -0.001353     -0.001716
     12.87448     11.52897     12.41457        -0.000083      0.000328     -0.000203
     12.52128      2.67490     13.66314         0.000091      0.000208      0.000664
      3.29511      7.73306     12.17564         0.000207     -0.000241      0.000106
      6.05513     10.88357     13.43294        -0.000039      0.000056     -0.000255
      9.40018      1.92720      8.90074         0.000541      0.000071     -0.000052
     11.71858      4.83173     10.59359         0.000217     -0.000334      0.000172
      5.32372      4.90233      4.45539        -0.000497     -0.000904      0.000289
      5.82960      3.14624      0.80941         0.000251     -0.000689      0.000064
      8.56031      4.17212      6.02879         0.000705     -0.000489     -0.000636
      8.15103      5.66061      9.50161         0.000127     -0.000326     -0.000106
      4.76665      6.92262      1.23133        -0.000429     -0.000040     -0.000286
      4.07156      5.75495     15.27024        -0.000192     -0.000809      0.000390
      7.16111      7.08677     12.97518        -0.000412     -0.000075     -0.000096
      8.66409      3.57027     12.84882         0.000001     -0.000500     -0.000057
      9.47195      2.18718      1.60252         0.000424     -0.000015      0.000360
     12.59978      5.91969      3.23570        -0.000319     -0.001040     -0.000880
      2.70723     10.26365      1.64805         0.000041      0.000523      0.000094
      2.86739      2.21733      3.39425        -0.000582     -0.000802     -0.001009
     11.10000      6.52547     14.12142         0.000260     -0.000739      0.000447
     11.49338      7.48659      0.15756         0.000196      0.000387     -0.000011
      6.72964      9.39743      9.61316         0.000391      0.000036      0.000655
      7.38609      7.87601      6.04467         0.000289     -0.000364      0.000201
     10.35330      8.57705     10.96858        -0.000253     -0.000030     -0.000234
      9.71217     10.08946     14.53476        -0.000584      0.000329     -0.000211
      6.05527     11.44377      6.45161        -0.000185      0.000732     -0.000384
      3.85603      8.57158      4.90067        -0.001065     -0.000279     -0.000231
      6.94371      9.87979      2.47935        -0.000443      0.000707     -0.000121
      8.42948      6.28767      2.57125         0.000273     -0.000974      0.000292
     10.96965      7.10233      7.26252         0.000199      0.000451      0.000213
     13.73223     10.29281      8.14603        -0.000026      0.000887      0.000022
      1.58114      3.44862      6.89020         0.000510     -0.000177     -0.000409
      4.71166      6.30918      8.33572         0.000268     -0.000157      0.001060
     10.60719      9.26621      3.78767         0.000426      0.000173      0.000163
     13.01272     12.26577      5.20325         0.000135      0.000377     -0.000749
      5.56857      1.97191     14.60169        -0.000529      0.000228      0.000494
      8.96345     12.29953     11.10451         0.000113      0.000346      0.000109
     10.04372     11.21990      0.51823         0.000068      0.000584      0.000139
      6.54943      1.17978      4.16765         0.000277      0.000453     -0.000229
      4.70434      4.11356     11.66368        -0.000363     -0.000204      0.000085
      2.43073      1.27602      9.99990        -0.000190      0.000325      0.000003
      5.48327      2.55382      7.69349         0.000462      0.000072      0.000274
      9.91538     10.87123      7.57798         0.000559      0.000123      0.000123
      3.73172      4.45997      2.11785        -0.001247     -0.000990      0.000482
     10.34443      4.48028      8.22308         0.000335      0.000026     -0.000102
      6.28856      4.59681     13.87492        -0.000529     -0.000410      0.000453
      9.53437      6.05546     11.91080         0.000065     -0.000209     -0.000017
      5.13644      8.95908      7.38730        -0.000075      0.000271      0.000105
     11.98355      9.09719     13.18089         0.000110     -0.000114      0.000207
      6.10303      7.49313      3.59979        -0.000344      0.000050      0.000008
      9.28698      8.68973      1.39396         0.000169      0.000240      0.000000
      3.72998      1.49877     12.46543        -0.000601     -0.000033      0.000434
     11.61086     11.71099      2.77834         0.000528      0.000822     -0.000353
      7.57639     11.93514      8.74739         0.000070      0.000425      0.000138
      7.82534      1.49014      6.61889         0.000541      0.000186     -0.000478
     14.67379     11.93002     14.45949         0.001166     -0.000836     -0.001031
      2.83990      5.48632      5.62575        -0.001008      0.002300     -0.000430
     13.27896      6.81451      8.00236        -0.000292      0.000643      0.000612
     13.90949      8.91125     10.12338         0.000230     -0.000167      0.000222
 -----------------------------------------------------------------------------------
    total drift:                               -0.002113      0.000958     -0.000107
```

### From the stresses to their changes

With a finite basis, VASP's normal stresses carry an offset, which its energies don't, and which falls as one over the volume. It can be read from any strain that changes the volume, provided that both its cells settled and stayed in the same state. Between the two signs, Simpson's rule gives the work per volume as (σ₊ + 4σ₀ + σ₋)·ε/3, and the excess of that over the rise in energy per volume, divided by the change in relative volume, is the offset.

| strain | work (MPa) | rise in energy (MPa) | change in relative volume | offset (GPa) |
| --- | --- | --- | --- | --- |
| 1 | 0.82 | 0.06 | 0.020 | 0.038 |
| 2 | 0.74 | -0.06 | 0.020 | 0.040 |
| 3 | 0.83 | 0.03 | 0.020 | 0.040 |

Their median, 0.040 GPa, times the unstrained volume over the cell's own, is taken off every normal stress from here on. The values span 0.002 GPa. That leaves the unstrained cell with a stress of 0.005 0.001 0.005 0.000 -0.001 -0.003 GPa.

Strain 1. Less the offset, the relaxed stress is 0.171 0.086 0.089 0.004 -0.005 0.024 GPa, and the opposite strain's -0.183 -0.091 -0.091 -0.006 -0.001 -0.028. Half their difference is 0.177 0.089 0.090 0.005 -0.002 0.026 GPa. From the first points, with the atoms clamped, it is 0.667 0.242 0.300 0.051 -0.031 -0.082 GPa. The atoms relaxed away from where the strain put them. Taking half the difference between the two signs, the root mean square and the largest shift of each element are, in mÅ: K 18.3 and 19.0; Br 24.1 and 50.3; Y 15.2 and 19.7; Ag 32.6 and 40.5; Au 11.2 and 13.4.

Strain 2. Less the offset, the relaxed stress is 0.089 0.183 0.098 0.029 0.010 0.012 GPa, and the opposite strain's -0.087 -0.204 -0.099 -0.031 -0.013 -0.010. Half their difference is 0.088 0.194 0.099 0.030 0.011 0.011 GPa. From the first points, with the atoms clamped, it is 0.242 0.694 0.230 -0.102 -0.057 0.077 GPa. The atoms relaxed away from where the strain put them. Taking half the difference between the two signs, the root mean square and the largest shift of each element are, in mÅ: K 10.2 and 12.1; Br 18.9 and 37.1; Y 8.6 and 13.6; Ag 13.7 and 17.7; Au 13.6 and 17.7.

Strain 3. Less the offset, the relaxed stress is 0.090 0.092 0.226 0.033 -0.020 0.009 GPa, and the opposite strain's -0.089 -0.104 -0.237 -0.032 0.018 -0.015. Half their difference is 0.089 0.098 0.231 0.032 -0.019 0.012 GPa. From the first points, with the atoms clamped, it is 0.303 0.233 0.696 0.018 0.107 0.007 GPa. The atoms relaxed away from where the strain put them. Taking half the difference between the two signs, the root mean square and the largest shift of each element are, in mÅ: K 29.2 and 30.2; Br 21.4 and 46.5; Y 11.6 and 19.0; Ag 29.5 and 35.6; Au 10.9 and 12.1.

Strain 4. Less the offset, the relaxed stress is 0.012 0.043 0.045 0.110 -0.003 0.019 GPa, and the opposite strain's -0.004 -0.046 -0.050 -0.106 -0.001 -0.026. Half their difference is 0.008 0.045 0.048 0.108 -0.001 0.022 GPa. From the first points, with the atoms clamped, it is 0.077 -0.152 0.027 0.296 0.012 -0.084 GPa. The atoms relaxed away from where the strain put them. Taking half the difference between the two signs, the root mean square and the largest shift of each element are, in mÅ: K 16.6 and 17.1; Br 16.6 and 30.5; Y 9.9 and 16.6; Ag 21.4 and 27.2; Au 11.4 and 14.8.

Strain 5. Less the offset, the relaxed stress is -0.002 0.016 -0.026 -0.001 0.085 -0.007 GPa, and the opposite strain's 0.007 -0.018 0.030 0.001 -0.088 0.001. Half their difference is -0.004 0.017 -0.028 -0.001 0.086 -0.004 GPa. From the first points, with the atoms clamped, it is -0.047 -0.087 0.160 0.012 0.392 0.088 GPa. The atoms relaxed away from where the strain put them. Taking half the difference between the two signs, the root mean square and the largest shift of each element are, in mÅ: K 10.8 and 13.7; Br 22.1 and 35.5; Y 14.2 and 22.0; Ag 20.1 and 25.5; Au 8.5 and 9.0.

Strain 6. Less the offset, the relaxed stress is 0.043 0.015 0.019 0.021 -0.005 0.099 GPa, and the opposite strain's -0.036 -0.021 -0.017 -0.023 0.002 -0.103. Half their difference is 0.040 0.018 0.018 0.022 -0.004 0.101 GPa. From the first points, with the atoms clamped, it is -0.124 0.114 0.009 -0.084 0.088 0.311 GPa. The atoms relaxed away from where the strain put them. Taking half the difference between the two signs, the root mean square and the largest shift of each element are, in mÅ: K 42.2 and 46.7; Br 20.3 and 31.4; Y 14.4 and 21.8; Ag 34.2 and 41.5; Au 12.5 and 14.1.

### Checks

The energies give a second estimate of each strain's stiffness, ε·Cε/|ε|², which owes nothing to the stresses. It can be much noisier, since the number of plane waves changes in steps with the cell, and so is only a check against gross errors. The sag is the work done on a cell, by the trapezoid rule, less its rise in energy, as a mean over the two signs. It is near zero if the response is linear, and large if the atoms or electrons fell into another state.

| strain | stiffness from the stresses (GPa) | from the energies (GPa) | mean sag (meV/atom) | largest shift of an atom (mÅ) | largest stress that the fit misses (GPa) |
| --- | --- | --- | --- | --- | --- |
| 1 | 17.7 | 17.6 | 0.001 | 53.2 | 0.000 |
| 2 | 19.4 | 18.9 | 0.005 | 37.2 | 0.001 |
| 3 | 23.1 | 23.1 | 0.000 | 47.9 | 0.000 |
| 4 | 7.2 | 7.1 | 0.002 | 37.6 | 0.000 |
| 5 | 5.7 | 5.7 | 0.001 | 35.6 | 0.000 |
| 6 | 6.7 | 6.5 | 0.005 | 62.4 | 0.001 |

To test the strain's size, strain 6 was repeated at half of it.

For ε₆ = 0.75%, the points were:

```
point 1
DAV:  15    -0.105384821222E+04    0.24780E-05   -0.48446E-06  1880   0.823E-03
   1 F= -.10538482E+04 E0= -.10538482E+04  d E =-.165352E-13
  in kB       0.21701    -0.93278    -0.46166    -1.51895     0.42374    -0.44407
  largest force 43.4 meV/Å
point 2
DAV:   8    -0.105385302687E+04    0.22345E-05   -0.17860E-05  2856   0.239E-02
   1 F= -.10538530E+04 E0= -.10538530E+04  d E =-.336337E-27
  in kB      -0.67220    -0.44790    -0.51600    -0.44472    -0.13548     0.05441
  largest force 10.0 meV/Å
point 3
DAV:  10    -0.105385293333E+04    0.15549E-05   -0.79101E-06  1880   0.158E-02
   1 F= -.10538529E+04 E0= -.10538529E+04  d E =-.147507E-23
  in kB      -0.68787    -0.51286    -0.52352    -0.51563    -0.08893     0.03370
  largest force 14.6 meV/Å
point 4
DAV:   9    -0.105385305223E+04   -0.10208E-05   -0.12296E-05  2248   0.128E-02
   1 F= -.10538531E+04 E0= -.10538531E+04  d E =-.605171E-22
  in kB      -0.64630    -0.51928    -0.53035    -0.52038    -0.08323     0.01939
  largest force 8.5 meV/Å
point 5
DAV:  14    -0.105385307044E+04   -0.11853E-06   -0.61823E-07  1496   0.515E-03
   1 F= -.10538531E+04 E0= -.10538531E+04  d E =-.116140E-19
  in kB      -0.64246    -0.48528    -0.52913    -0.48341    -0.10188     0.03408
  largest force 21.5 meV/Å
point 6
DAV:  14    -0.105385307781E+04   -0.56236E-07   -0.61421E-07  1432   0.548E-03
   1 F= -.10538531E+04 E0= -.10538531E+04  d E =-.221328E-17
  in kB      -0.65352    -0.47682    -0.51643    -0.47922    -0.10300     0.03724
  largest force 20.8 meV/Å
point 7
DAV:  14    -0.105385308067E+04   -0.12347E-07   -0.18081E-07  1408   0.285E-03
   1 F= -.10538531E+04 E0= -.10538531E+04  d E =-.198430E-15
  in kB      -0.63782    -0.49005    -0.52564    -0.48119    -0.10412     0.02620
  largest force 8.2 meV/Å
point 8
DAV:  14    -0.105385308657E+04   -0.84816E-07   -0.39080E-07  1408   0.406E-03
   1 F= -.10538531E+04 E0= -.10538531E+04  d E =-.483039E-15
  in kB      -0.64503    -0.48622    -0.52571    -0.48114    -0.10255     0.03351
  largest force 12.7 meV/Å
point 9
DAV:  14    -0.105385308901E+04   -0.58557E-07   -0.44213E-07  1400   0.408E-03
   1 F= -.10538531E+04 E0= -.10538531E+04  d E =-.129544E-14
  in kB      -0.64029    -0.48408    -0.52646    -0.47662    -0.10467     0.02921
  largest force 17.7 meV/Å
point 10
DAV:  14    -0.105385309095E+04   -0.24884E-07   -0.31123E-07  1408   0.335E-03
   1 F= -.10538531E+04 E0= -.10538531E+04  d E =-.307210E-14
  in kB      -0.64235    -0.48413    -0.51961    -0.48018    -0.10317     0.03330
  largest force 5.4 meV/Å
point 11
DAV:  14    -0.105385309105E+04    0.17317E-08   -0.15186E-08  1408   0.832E-04
   1 F= -.10538531E+04 E0= -.10538531E+04  d E =-.560033E-14
  in kB      -0.64294    -0.48485    -0.52044    -0.48008    -0.10309     0.03341
  largest force 2.6 meV/Å
```

For ε₆ = −0.75%, the points were:

```
point 1
DAV:  12    -0.105384767715E+04    0.93685E-07   -0.30622E-06  1936   0.984E-03
   1 F= -.10538477E+04 E0= -.10538477E+04  d E =-.151970E-22
  in kB      -1.00202     0.22550    -0.35889     1.58828    -0.40962     0.43546
  largest force 42.4 meV/Å
point 2
DAV:   9    -0.105385272721E+04    0.58739E-07   -0.21213E-05  2540   0.286E-02
   1 F= -.10538527E+04 E0= -.10538527E+04  d E =-.884600E-29
  in kB      -0.20432    -0.33545    -0.36459     0.48834     0.15255    -0.03464
  largest force 23.1 meV/Å
point 3
DAV:  16    -0.105385204190E+04   -0.70383E-06   -0.41406E-06  1744   0.854E-03
   1 F= -.10538520E+04 E0= -.10538520E+04  d E =-.762072E-18
  in kB      -0.19039    -0.40402    -0.28535     0.30081     0.23792    -0.04359
  largest force 16.9 meV/Å
point 4
DAV:  11    -0.105385273918E+04    0.23317E-06   -0.11032E-05  2672   0.171E-02
   1 F= -.10538527E+04 E0= -.10538527E+04  d E =-.590448E-16
  in kB      -0.27005    -0.31676    -0.32085     0.52185     0.13246     0.01622
  largest force 15.0 meV/Å
point 5
DAV:  14    -0.105385280826E+04   -0.97061E-08   -0.29931E-07  1504   0.309E-03
   1 F= -.10538528E+04 E0= -.10538528E+04  d E =-.111469E-14
  in kB      -0.26266    -0.31559    -0.33544     0.52465     0.12134     0.00269
  largest force 5.3 meV/Å
point 6
DAV:  14    -0.105385281262E+04   -0.15353E-06   -0.75209E-07  1408   0.546E-03
   1 F= -.10538528E+04 E0= -.10538528E+04  d E =-.451018E-14
  in kB      -0.25757    -0.30751    -0.33616     0.52154     0.12072     0.00022
  largest force 30.7 meV/Å
point 7
DAV:  14    -0.105385280709E+04   -0.36722E-07   -0.24154E-07  1408   0.275E-03
   1 F= -.10538528E+04 E0= -.10538528E+04  d E =-.168605E-13
  in kB      -0.26728    -0.31016    -0.33753     0.51559     0.12257    -0.00308
  largest force 6.5 meV/Å
point 8
DAV:  14    -0.105385281941E+04   -0.15978E-07   -0.26054E-07  1408   0.357E-03
   1 F= -.10538528E+04 E0= -.10538528E+04  d E =-.154991E-13
  in kB      -0.25953    -0.31087    -0.33265     0.52411     0.11766    -0.00024
  largest force 8.3 meV/Å
point 9
DAV:  14    -0.105385281791E+04   -0.11059E-07   -0.16892E-07  1408   0.284E-03
   1 F= -.10538528E+04 E0= -.10538528E+04  d E =-.263268E-13
  in kB      -0.26207    -0.31433    -0.33716     0.51963     0.11905    -0.00103
  largest force 4.2 meV/Å
point 10
DAV:  14    -0.105385281794E+04   -0.14552E-09   -0.12104E-08  1408   0.551E-04
   1 F= -.10538528E+04 E0= -.10538528E+04  d E =-.288212E-13
  in kB      -0.26156    -0.31388    -0.33663     0.51964     0.11905    -0.00102
  largest force 1.3 meV/Å
```

Less the offset, the relaxed stress is 0.024 0.009 0.012 0.010 -0.003 0.048 GPa, and the opposite strain's -0.014 -0.009 -0.006 -0.012 0.000 -0.052. Half their difference is 0.019 0.009 0.009 0.011 -0.002 0.050 GPa. Doubled, that is 0.038 0.017 0.018 0.022 -0.003 0.100 GPa, against the whole strain's 0.040 0.018 0.018 0.022 -0.004 0.101. The difference has a part of 0.0007 GPa that is common to the three normal stresses, and at most 0.0010 GPa besides. The first is read as noise in the pressure, which any strain would have, and over a normal strain of 1% it is 0.07 GPa in a constant. The second holds noise as well as any curvature, and over the whole strain's smallest component, 1.5%, it is 0.07 GPa.

### The tensor

A least-squares fit of a tensor with the crystal's symmetry to all these stresses has 15 to spare. It leaves at most 0.08 GPa unexplained in a constant, and a standard deviation of 0.04 GPa. With the atoms relaxed it is, in GPa:

```
    17.7      8.8      9.0      0.5     -0.3      2.6
     8.8     19.4      9.8      3.0      1.1      1.2
     9.0      9.8     23.1      3.2     -1.9      1.2
     0.5      3.0      3.2      7.2     -0.1      1.5
    -0.3      1.1     -1.9     -0.1      5.7     -0.3
     2.6      1.2      1.2      1.5     -0.3      6.7
```

With the atoms clamped it is:

```
    66.7     24.2     30.2      5.1     -3.1     -8.2
    24.2     69.4     23.1    -10.1     -5.8      7.6
    30.2     23.1     69.6      1.8     10.7      0.6
     5.1    -10.1      1.8     19.7      0.8     -5.6
    -3.1     -5.8     10.7      0.8     26.1      5.9
    -8.2      7.6      0.6     -5.6      5.9     20.7
```

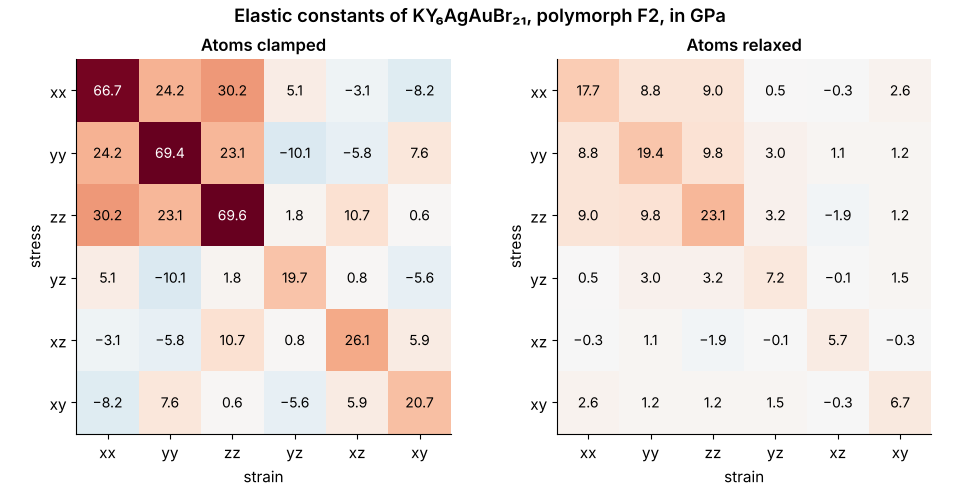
The elastic constants of polymorph F2 in GPa, with the atoms carried along by the strain (left) and after they relax (right). The atoms' own relaxation lowers the six diagonal constants by 63 to 78%.

The error bar of a constant is taken as the root of the summed squares of the fit's scatter and the change with the size of the strain, which is √(0.04² + 0.07²) = 0.08 GPa. A constant with an index of 1, 2 or 3 also has the noise in the pressure, which makes √(0.08² + 0.07²) = 0.10 GPa. It covers those alone, as far as the runs here test them. It leaves out the k-mesh, which wasn't tested, the cutoff, the Fourier grids, the limit on forces, the stress left in the unstrained cell, the functional's error and the effect of temperature.

A crystal is mechanically stable if every strain costs energy, which needs all six eigenvalues to be positive in Kelvin's form, where each shear's row and column is multiplied by √2. They are 7.2, 8.4, 13.6, 14.5, 15.0 and 40.8 GPa. It is mechanically stable, since the tensor's least eigenvalue is 7.2 GPa, for a strain in the proportions ε₁ = 1, ε₂ = −0.73, ε₃ = −0.22, ε₄ = 1.05, ε₅ = 0.22, ε₆ = −0.95. This tests uniform strains only. The atoms relax within each strained cell's own size and symmetry, so an unstable vibration need not show.

### A polycrystal's moduli

The compliance is the tensor's inverse. In 1/TPa it is:

```
   86.58   -29.96   -22.28    22.09     1.47   -29.48
  -29.96    81.13   -21.99   -23.04   -24.36     5.75
  -22.28   -21.99    65.60   -19.38    24.83     6.03
   22.09   -23.04   -19.38   162.76    -0.86   -36.73
    1.47   -24.36    24.83    -0.86   187.19     6.49
  -29.48     5.75     6.03   -36.73     6.49   166.22
```

Voigt's bound gives every grain the same strain. With A = C₁₁ + C₂₂ + C₃₃ = 60.2, B = C₁₂ + C₁₃ + C₂₃ = 27.7 and D = C₄₄ + C₅₅ + C₆₆ = 19.7 GPa, the bulk modulus is (A + 2B)/9 = 12.8 GPa and the shear modulus (A − B + 3D)/15 = 6.1 GPa. Reuss's bound gives every grain the same stress. The same sums of the compliance are A′ = 233.32, B′ = -74.23 and D′ = 516.17 per TPa, so the bulk modulus is 1/(A′ + 2B′) = 11.8 GPa and the shear modulus 15/(4A′ − 4B′ + 3D′) = 5.4 GPa.

Hill's means of the two bounds are K = 12.3 GPa and G = 5.8 GPa. Young's modulus is then 9KG/(3K + G) = 14.9 GPa, and Poisson's ratio (3K − 2G)/(6K + 2G) = 0.298. The universal index of anisotropy comes from the ratios of the bounds, as 5 × 6.105/5.398 + 12.840/11.785 − 6 = 0.74, where an isotropic solid has 0.

Pugh's ratio K/G is 2.14. The larger it is, the more easily the crystal shears for its resistance to compression.

### How it depends on direction

Written with four indices, C_ijkl is the entry of Voigt's matrix, and S_ijkl is that of the compliance above, halved for each of its two pairs of indices that is a shear. Along a unit vector n, Young's modulus is 1/(S_ijkl n_i n_j n_k n_l), and the linear compressibility, by which a pressure shortens that direction, is S_ijkk n_i n_j. The shear modulus and Poisson's ratio also depend on a second direction at right angles, so the table has their ranges. The squares of the three sound speeds are the eigenvalues of C_ijkl n_j n_l over the density. The directions are those of the conventional cell.

| direction | Young's modulus (GPa) | linear compressibility (1/TPa) | shear modulus (GPa) | Poisson's ratio | sound speeds (km/s) |
| --- | --- | --- | --- | --- | --- |
| [1 0 0] | 11.6 | 34.31 | 5.3 to 6.1 | 0.17 to 0.44 | 1.16, 1.21, 2.08 |
| [0 1 0] | 12.6 | 25.26 | 6.0 to 6.7 | 0.22 to 0.46 | 1.21, 1.26, 2.29 |
| [0 0 1] | 15.0 | 19.27 | 5.6 to 6.5 | 0.34 to 0.37 | 1.15, 1.28, 2.42 |
| [1 1 0] | 18.2 | 23.44 | 3.8 to 6.8 | 0.19 to 0.38 | 0.95, 1.28, 2.41 |
| [1 −1 0] | 13.4 | 38.94 | 3.9 to 6.4 | 0.11 to 0.36 | 0.98, 1.31, 2.04 |
| [1 0 1] | 11.8 | 25.05 | 5.6 to 7.8 | 0.27 to 0.44 | 1.21, 1.34, 2.21 |
| [1 0 −1] | 19.0 | 23.05 | 4.0 to 6.7 | 0.18 to 0.38 | 0.97, 1.27, 2.43 |
| [0 1 1] | 22.2 | 13.43 | 4.4 to 7.0 | 0.21 to 0.49 | 1.03, 1.30, 2.64 |
| [0 1 −1] | 12.0 | 32.14 | 4.6 to 7.2 | 0.12 to 0.49 | 1.07, 1.31, 2.07 |
| [1 1 1] | 18.0 | 16.92 | 4.6 to 6.8 | 0.29 to 0.41 | 1.05, 1.28, 2.54 |
| [1 1 −1] | 14.7 | 28.19 | 4.3 to 6.4 | 0.19 to 0.39 | 1.04, 1.26, 2.24 |
| [1 −1 1] | 13.5 | 37.80 | 4.0 to 5.5 | 0.17 to 0.32 | 1.00, 1.22, 2.02 |
| [1 −1 −1] | 18.7 | 19.04 | 4.8 to 6.6 | 0.23 to 0.41 | 1.07, 1.28, 2.53 |

Over all directions, given as Cartesian unit vectors, Young's modulus runs from 10.2 GPa along (0.91, -0.36, -0.18) to 22.8 GPa along (0.18, 0.72, 0.68), and the linear compressibility runs from 13.39 per TPa along (0.22, 0.61, 0.76) to 43.42 per TPa along (0.68, -0.66, 0.33). The shear modulus runs from 3.6 to 8.0 GPa, and Poisson's ratio from 0.09 to 0.51.

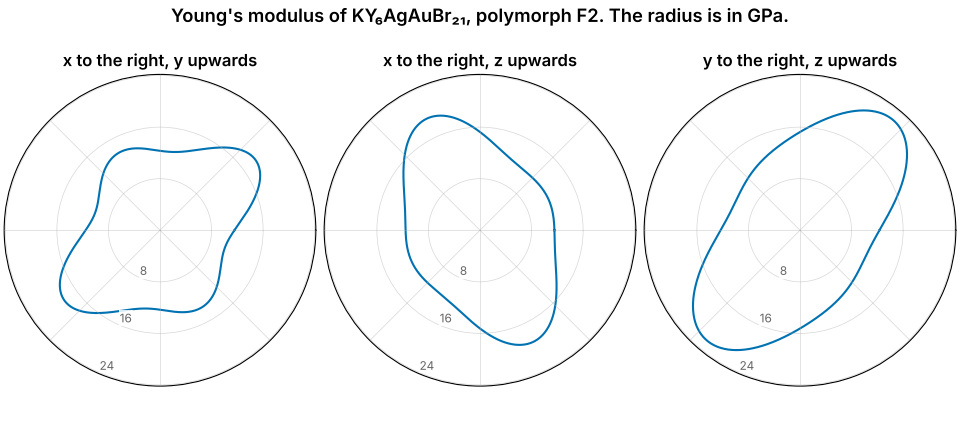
Young's modulus of polymorph F2 along each direction in the three Cartesian planes. An isotropic solid would give three equal circles. Over all directions, in these planes or not, it runs from 10.2 to 22.8 GPa.

### Sound and the Debye temperature

With the standard atomic masses, the cell's 5110.70 u in 2010.64 Å³ make a density ρ of 4.221 g/cm³. In a polycrystal the longitudinal speed is √((K + 4G/3)/ρ) = 2.176 km/s and the transverse √(G/ρ) = 1.167 km/s. With these as v_l and v_t, Debye's mean speed is v = [(2/v_t³ + 1/v_l³)/3]^(−1/3) = 1.304 km/s. Averaging the single crystal's own 1/v³ over directions gives 1.284 km/s instead. With 60 atoms in the cell, Debye's wave number is k_D = (6π² N/V)^(1/3) = 1.2090 per Å, and the Debye temperature is ħ k_D v/k_B = 120 K. It governs the lattice's heat capacity at low temperatures, and ignores the optical branches.

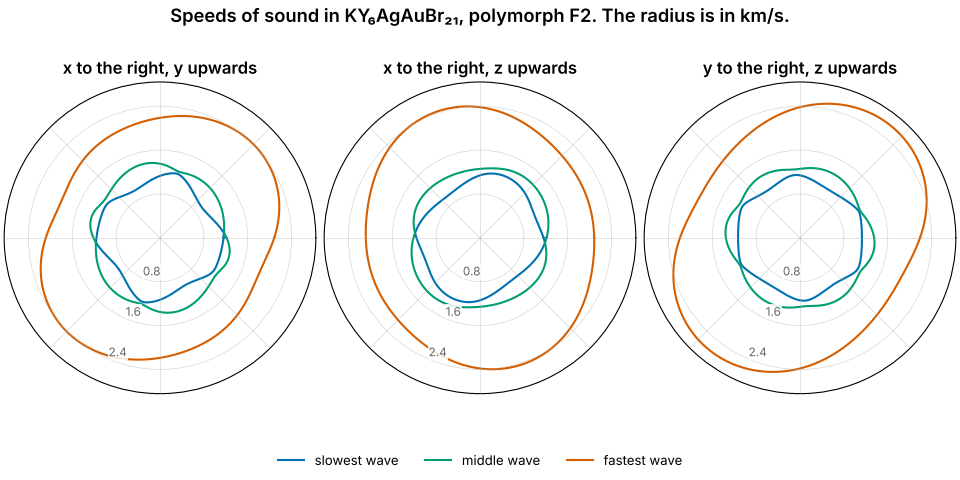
The phase speeds of the three sound waves of polymorph F2 along each direction in the three Cartesian planes. In these planes the slowest falls to 0.94 km/s, and the fastest reaches 2.63 km/s.

For error bars, the working above was repeated on 1,000 tensors. In each, every independent constant was shifted by a Gaussian draw with a standard deviation of 0.08 GPa. The noise in the pressure, 0.07 GPa, was drawn once for all the constants whose indices are both at most 3, and separately for each that has one such index. Half the range that holds the middle 68% of the results gives K = 12.3 ± 0.1 GPa, G = 5.75 ± 0.04 GPa, a Young's modulus of 14.9 ± 0.1 GPa, a Poisson's ratio of 0.298 ± 0.002, a longitudinal speed of 2.176 ± 0.005 km/s, a transverse speed of 1.167 ± 0.004 km/s and a Debye temperature of 120.4 ± 0.3 K. These leave out the uncertainty of Hill's mean itself, which the bounds put within ±0.5 GPa for K and ±0.4 GPa for G.

### Films

A film that is held to a substrate has an equal strain e in its plane and no stress on its faces. Its energy per volume is M e², where M is the plane's biaxial modulus, and its strain along the normal is proportional to e. The tensor gives these for the low-index planes:

| plane | biaxial modulus (GPa) | normal strain over e | energy at a misfit of 2% (meV/atom) |
| --- | --- | --- | --- |
| (1 0 0) | 21.4 | -1.11 | 1.8 |
| (0 1 0) | 19.9 | -0.99 | 1.7 |
| (0 0 1) | 19.2 | -0.83 | 1.6 |
| (1 1 0) | 22.6 | -0.74 | 1.9 |
| (1 0 1) | 22.4 | -0.96 | 1.9 |
| (1 0 −1) | 20.6 | -0.94 | 1.7 |
| (1 −1 0) | 25.1 | -0.90 | 2.1 |
| (0 1 1) | 20.2 | -0.66 | 1.7 |
| (0 1 −1) | 22.6 | -1.03 | 1.9 |
| (1 1 1) | 20.6 | -0.72 | 1.7 |
| (1 1 −1) | 22.7 | -0.83 | 1.9 |
| (1 −1 1) | 33.3 | -0.66 | 2.8 |
| (1 −1 −1) | 19.9 | -0.96 | 1.7 |

### How far to trust it

These are the constants of a perfect crystal at 0 K without vibrations. Warming usually softens a crystal, and pores soften a polycrystal much more. No error bar here covers the functional's own error. The cell has no centre of inversion, so a strain may polarise it. These constants are at zero electric field, and the sound speeds leave out the stiffening that such a polarisation would bring.

## Compression and biaxial strain of KY6AgAuBr21, polymorph F2

The elastic constants hold for small strains. These calculations go further, to see how the crystal stiffens under pressure, which of its bonds give way, and what it would cost to hold it to a substrate. They also follow its gap.

This polymorph has several orderings, and the values are for one of them: F2-1, 60 atoms in P1, standing for 68% of the weight at 300 K.

### The set-up

The settings and the unstrained structure are those of the elastic constants: VASP with plane waves up to 600 eV and r²SCAN+rVV10, in a cell of 60 atoms with a 2×2×1 k-mesh. There is no spin polarisation or spin–orbit coupling. Normal stresses first have the finite basis's offset taken off, which the strained cells put at 0.040 GPa, with tension positive, times the unstrained volume over the cell's own. The unstrained cell keeps a stress of 0.005 0.001 0.005 0.000 -0.001 -0.003 GPa, with tension positive and in the order xx, yy, zz, yz, xz, xy. All pressures, stresses and energies here are counted from the unstrained cell's. A gap is the least over the k-mesh and the two k-points at which an earlier k-mesh had its band edges, so an edge that moved elsewhere, or to another k-point that was equivalent before the strain, would be missed. The k-points are in the calculated cell's reciprocal vectors. A relaxation starts from a guess in the open learned potential PET-OMat, as far as that stays near the start, and DFT takes it to forces under 10 meV/Å, or 20 after eight points. One that doesn't get there may end by repeating its best geometry. For each point the listings have VASP's last cycle, its energy in eV and its stress, and then the largest force. The stress is in kbar, in the order xx, yy, zz, xy, yz, zx, and is positive in compression, so a tenth of the mean of the first three is a pressure in GPa. The unstrained cell's last point was:

```
DAV:  14    -0.105385517206E+04   -0.29104E-08   -0.14880E-08  1408   0.678E-04
   1 F= -.10538552E+04 E0= -.10538552E+04  d E =-.505351E-16
  in kB      -0.44540    -0.40950    -0.45386     0.03342     0.00370     0.00539
```

The levels, in eV, are:

```
on the mesh  k = 0.0000 0.0000 0.0000  highest filled 0.0253  lowest empty 3.1843
on the mesh  k = 0.5000 0.0000 0.0000  highest filled 0.0128  lowest empty 3.1578
at an edge   k = 0.0000 0.0000 0.0000  highest filled 0.0254  lowest empty 3.1842
at an edge   k = 0.0000 0.5000 0.5000  highest filled 0.0229  lowest empty 3.1401
```

The gap is 3.1401 − 0.0254 = 3.1147 eV.

### Under pressure

At each pressure the cell and the atoms relax to the least enthalpy, E + PV. The cell keeps its atoms and whatever symmetry it has, so a transition that needs a larger or less symmetric one would not show. Space groups are those found within 0.01 Å.

At a target of 0.50 GPa the points were:

```
point 1
DAV:  12    -0.105376831426E+04    0.13824E-05   -0.45679E-06  1992   0.123E-02
   1 F= -.10537683E+04 E0= -.10537683E+04  d E =-.500816E-16
  in kB       4.27342     4.27389     4.23735     0.05169     0.02085    -0.04004
  largest force 10.0 meV/Å
point 2
DAV:  10    -0.105375923076E+04   -0.29463E-05   -0.49890E-06  1816   0.138E-02
   1 F= -.10537592E+04 E0= -.10537592E+04  d E =-.243120E-27
  in kB       4.41513     4.45016     4.42457     0.04604     0.01368    -0.00262
  largest force 9.9 meV/Å
point 3
DAV:  13    -0.105373335369E+04   -0.23104E-05   -0.40666E-06  1660   0.108E-02
   1 F= -.10537334E+04 E0= -.10537334E+04  d E =-.156641E-20
  in kB       4.87839     4.98873     4.91642     0.01372    -0.01107     0.05857
  largest force 18.4 meV/Å
point 4
DAV:  11    -0.105375196641E+04    0.23267E-05   -0.16103E-05  2792   0.308E-02
   1 F= -.10537520E+04 E0= -.10537520E+04  d E =-.222022E-18
  in kB       4.58847     4.64241     4.58465     0.02797    -0.00341     0.01191
  largest force 28.2 meV/Å
point 5
DAV:  11    -0.105375521930E+04   -0.63085E-06   -0.47447E-06  1656   0.107E-02
   1 F= -.10537552E+04 E0= -.10537552E+04  d E =-.330359E-17
  in kB       4.51231     4.55830     4.51802     0.04535     0.01357    -0.00046
  largest force 3.1 meV/Å
```

The last point's cell, positions and forces are:

```
  volume of cell :     1940.31
      direct lattice vectors                 reciprocal lattice vectors
    10.757952636  0.046159356  0.003813451     0.093060259 -0.024023298 -0.007594956
     3.028271530 11.719078944  0.036973664    -0.000363044  0.085457042 -0.010234996
     1.736419779  1.853435307 15.413656114    -0.000022153 -0.000199047  0.064903964

 POSITION                                       TOTAL-FORCE (eV/Angst)
 -----------------------------------------------------------------------------------
      1.46405      0.89317      0.97621         0.000030      0.000417     -0.000291
     10.73908      3.61224      3.99057         0.000715     -0.001078      0.000124
     12.78868     11.60214     12.28436        -0.000276      0.000420     -0.001411
     12.35658      2.86094     13.60304         0.000227      0.000770      0.000220
      3.37929      7.68556     12.11087         0.001225     -0.000254      0.000017
      6.07426     10.82106     13.34486         0.000002     -0.000564     -0.000344
      9.27163      2.02847      8.89247        -0.000393      0.000196      0.000737
     11.66780      4.93443     10.52122         0.001152     -0.000534      0.000008
      5.32095      4.90337      4.42838        -0.001050     -0.000110      0.000894
      5.80108      3.13309      0.79750         0.000159     -0.000734      0.000910
      8.45320      4.25625      6.01363        -0.000551      0.001054      0.000114
      8.07318      5.73359      9.46493        -0.000351      0.000215      0.000652
      4.78341      6.88960      1.19161        -0.000235     -0.000506     -0.000799
      4.02052      5.75975     15.16449        -0.000784     -0.000693      0.000277
      7.11261      7.15056     12.90884         0.000267      0.000117      0.000897
      8.61393      3.62594     12.73247         0.000846     -0.000852      0.000440
      9.37156      2.28280      1.57381         0.000416     -0.000113     -0.000952
     12.46945      6.04812      3.23809        -0.000780      0.000601     -0.000022
      2.81461     10.12296      1.68726         0.000547     -0.000516      0.000020
      2.85869      2.22970      3.41230        -0.000989     -0.000326      0.000844
     11.03448      6.61685     14.05801         0.001052     -0.000417      0.000540
     11.47163      7.51802      0.15599         0.001140      0.000438     -0.000502
      6.72973      9.36591      9.58655         0.000141     -0.000323      0.000393
      7.39065      7.87321      5.99657         0.000262     -0.000086     -0.000246
     10.29383      8.63067     10.87179         0.000321     -0.000212     -0.000453
      9.66188     10.13861     14.45356        -0.000334     -0.000426     -0.000209
      6.06543     11.40337      6.40516        -0.000096      0.000316     -0.000681
      3.84523      8.54450      4.89199        -0.001023      0.000296      0.000258
      6.92440      9.88976      2.48500        -0.000728      0.000573     -0.000429
      8.41600      6.27971      2.56392         0.000233     -0.000861     -0.000080
     10.85144      7.16859      7.19665        -0.000432      0.000897     -0.000048
     13.60314     10.37572      8.10887        -0.000064      0.000818      0.000172
      1.60286      3.38725      6.82527        -0.000403     -0.000874     -0.000390
      4.73614      6.28036      8.30044         0.000048     -0.000372      0.000658
     10.55164      9.28375      3.82881        -0.000104     -0.000028      0.000513
     13.01424     12.29455      5.19850         0.000935      0.000695     -0.000252
      5.54085      2.02080     14.46349         0.000414     -0.000947      0.000125
      8.98560     12.26068     11.03821         0.000716     -0.000202     -0.000089
     10.05123     11.20533      0.52786         0.000577      0.000092     -0.000777
      6.45002      1.27014      4.14807        -0.000300      0.000348     -0.000471
      4.66683      4.15036     11.52939         0.000306      0.000198     -0.000308
      2.33704      1.31160      9.92867        -0.000835      0.000216      0.000144
      5.38907      2.63365      7.64166        -0.000704      0.001001      0.000016
      9.89822     10.83282      7.53562         0.000310     -0.000305     -0.000471
      3.72112      4.45150      2.10682        -0.000803     -0.000560      0.000145
     10.25311      4.55525      8.18239        -0.000223      0.000047      0.000362
      6.23456      4.64544     13.74381         0.000074     -0.000332      0.000503
      9.48309      6.12595     11.85266         0.000741     -0.000493      0.000498
      5.15076      8.92462      7.35787        -0.000149      0.000099     -0.000119
     11.91651      9.17426     13.07457         0.000588      0.000154     -0.000709
      6.07659      7.48922      3.57023        -0.000791      0.000053     -0.000500
      9.27556      8.69290      1.42187         0.000368     -0.000519      0.000246
      3.67694      1.55389     12.36250        -0.000041     -0.000062     -0.000155
     11.58839     11.70787      2.80670         0.000433      0.000055      0.000220
      7.56754     11.89339      8.70341        -0.000084     -0.000163     -0.000021
      7.74003      1.57773      6.59089         0.000420      0.000095     -0.000016
     14.55389     12.00975     14.36521        -0.000238      0.000903     -0.000408
      2.85538      5.44212      5.61541        -0.002486      0.001446     -0.001280
     13.14893      6.89919      7.97342        -0.000186      0.000150      0.001212
     13.80532      8.99115     10.07677         0.000770      0.000784      0.000277
 -----------------------------------------------------------------------------------
    total drift:                               -0.000111      0.002111     -0.000969
```

The levels, in eV, are:

```
on the mesh  k = 0.0000 0.0000 0.0000  highest filled 0.3035  lowest empty 3.4284
on the mesh  k = 0.5000 0.0000 0.0000  highest filled 0.2933  lowest empty 3.3890
at an edge   k = 0.0000 0.0000 0.0000  highest filled 0.3035  lowest empty 3.4284
at an edge   k = 0.0000 0.5000 0.5000  highest filled 0.3026  lowest empty 3.3548
```

The gap is 3.3548 − 0.3035 = 3.0513 eV.

At a target of 1.00 GPa the points were:

```
point 1
DAV:  12    -0.105354913609E+04   -0.63835E-06   -0.29893E-06  1920   0.141E-02
   1 F= -.10535491E+04 E0= -.10535491E+04  d E =-.139513E-14
  in kB       8.93939     8.89978     8.87821     0.03720     0.02994    -0.07438
  largest force 16.4 meV/Å
point 2
DAV:  13    -0.105350865534E+04    0.68314E-07   -0.17669E-06  1592   0.106E-02
   1 F= -.10535087E+04 E0= -.10535087E+04  d E =-.662666E-28
  in kB       9.51523     9.55009     9.51282     0.04050     0.01097    -0.01081
  largest force 13.4 meV/Å
point 3
DAV:  10    -0.105350587891E+04   -0.16518E-05   -0.63481E-06  1816   0.162E-02
   1 F= -.10535059E+04 E0= -.10535059E+04  d E =-.193920E-23
  in kB       9.56256     9.60365     9.56398     0.03817    -0.00047     0.00525
  largest force 15.9 meV/Å
point 4
DAV:  14    -0.105348845141E+04   -0.25031E-05   -0.58639E-06  2032   0.169E-02
   1 F= -.10534885E+04 E0= -.10534885E+04  d E =-.470221E-18
  in kB       9.78897     9.80651     9.78453     0.03808    -0.01365     0.06798
  largest force 110.6 meV/Å
point 5
DAV:  13    -0.105350786872E+04   -0.76827E-07   -0.61830E-06  2192   0.172E-02
   1 F= -.10535079E+04 E0= -.10535079E+04  d E =-.112309E-16
  in kB       9.54542     9.57989     9.53026     0.03256    -0.00128     0.00655
  largest force 41.9 meV/Å
point 6
DAV:  10    -0.105350747049E+04    0.44639E-06   -0.15034E-05  2512   0.152E-02
   1 F= -.10535075E+04 E0= -.10535075E+04  d E =-.162914E-16
  in kB       9.54808     9.58559     9.54089     0.03344     0.00301     0.00889
  largest force 11.3 meV/Å
point 7
DAV:   8    -0.105350987817E+04   -0.73206E-06   -0.24977E-05  3376   0.200E-02
   1 F= -.10535099E+04 E0= -.10535099E+04  d E =-.236191E-16
  in kB       9.53681     9.59473     9.50345     0.04706    -0.01061     0.00159
  largest force 26.6 meV/Å
point 8
DAV:   9    -0.105350984589E+04    0.80698E-06   -0.81426E-06  2080   0.139E-02
   1 F= -.10535098E+04 E0= -.10535098E+04  d E =-.419951E-16
  in kB       9.50878     9.54328     9.49723     0.02841     0.00411     0.00668
  largest force 14.6 meV/Å
point 9
DAV:   8    -0.105351131594E+04    0.90033E-07   -0.71130E-06  1912   0.132E-02
   1 F= -.10535113E+04 E0= -.10535113E+04  d E =-.519248E-16
  in kB       9.50380     9.54839     9.48336     0.03163     0.00099     0.00230
  largest force 35.0 meV/Å
point 10
DAV:   9    -0.105350978892E+04   -0.75213E-06   -0.15850E-06  1464   0.108E-02
   1 F= -.10535098E+04 E0= -.10535098E+04  d E =-.966114E-16
  in kB       9.47710     9.51127     9.46272     0.03574     0.00429     0.00864
  largest force 30.3 meV/Å
point 11
DAV:   8    -0.105350841791E+04   -0.20250E-05   -0.67414E-06  1704   0.142E-02
   1 F= -.10535084E+04 E0= -.10535084E+04  d E =-.941561E-16
  in kB       9.50695     9.55210     9.49424     0.04015     0.00499     0.00907
  largest force 8.3 meV/Å
```

The last point's cell, positions and forces are:

```
  volume of cell :     1886.26
      direct lattice vectors                 reciprocal lattice vectors
    10.634611662  0.067802481  0.008073695     0.094194133 -0.024429270 -0.007637485
     3.017577692 11.615950737  0.061396786    -0.000542161  0.086284779 -0.010484729
     1.726180816  1.870683172 15.305652030    -0.000047512 -0.000333235  0.065381428

 POSITION                                       TOTAL-FORCE (eV/Angst)
 -----------------------------------------------------------------------------------
      1.47788      0.86670      0.99511         0.000431     -0.000133      0.001071
     10.60722      3.64029      3.96610        -0.002760     -0.001146     -0.002329
     12.66920     11.57402     12.17032        -0.001519     -0.000437     -0.001914
     12.21074      2.90986     13.53690         0.001216      0.002363     -0.000678
      3.40355      7.63358     12.05050         0.000326     -0.000072      0.000651
      6.01110     10.71935     13.26730        -0.000757      0.000133      0.000423
      9.15468      2.04757      8.87784        -0.000312      0.000511     -0.000357
     11.59894      4.94195     10.45948         0.000732     -0.000169      0.000028
      5.28326      4.86894      4.40722        -0.001469      0.001024      0.001082
      5.75809      3.09915      0.79474         0.000464     -0.000173      0.000086
      8.35198      4.26487      5.98960        -0.000266      0.000442     -0.000542
      7.98100      5.72218      9.42345        -0.000518     -0.000186      0.000098
      4.75366      6.84021      1.16008         0.000528     -0.000278      0.000380
      3.95738      5.73000     15.06638        -0.000450     -0.000153     -0.000335
      7.05472      7.14583     12.84939         0.000083      0.000257      0.000194
      8.54175      3.60477     12.63563        -0.000230     -0.000081     -0.000014
      9.28096      2.30650      1.55355         0.000199      0.000605      0.001161
     12.32877      6.05528      3.22663        -0.000123      0.000873     -0.000934
      2.83314     10.01138      1.72357        -0.000959      0.000699     -0.001069
      2.82872      2.21095      3.42061         0.000160     -0.000918     -0.001061
     10.94283      6.60826     13.99879         0.000033     -0.000406      0.000309
     11.40064      7.47624      0.15628         0.000676      0.000729     -0.000094
      6.66781      9.29335      9.56647        -0.000081     -0.000038      0.000099
      7.33695      7.83073      5.96470        -0.000160     -0.000279      0.000178
     10.20719      8.60052     10.78164         0.000094      0.000358     -0.000392
      9.56524     10.09324     14.36722        -0.000396      0.000059     -0.000293
      6.01051     11.32491      6.36078         0.000307      0.000514     -0.000282
      3.78142      8.48520      4.88387        -0.000854     -0.000386     -0.000356
      6.86518      9.85658      2.48508        -0.000412      0.000475     -0.000187
      8.34204      6.22013      2.55355        -0.000277     -0.000728     -0.000188
     10.72284      7.15592      7.13220         0.000678      0.000729      0.000539
     13.44215     10.35035      8.07057        -0.000068      0.000883     -0.000455
      1.60439      3.33842      6.77895        -0.000449     -0.001500      0.001895
      4.70721      6.21817      8.27705        -0.000266      0.000238      0.000010
     10.44321      9.22712      3.84991         0.000028      0.000778     -0.000846
     12.92882     12.23430      5.18982        -0.000224     -0.000472     -0.000288
      5.49889      2.01401     14.36053        -0.000478     -0.000040      0.000001
      8.92592     12.17905     10.98382        -0.000288      0.000430      0.000219
      9.98966     11.13067      0.51959        -0.000173     -0.000090      0.000395
      6.36117      1.28399      4.12602         0.000151      0.000053     -0.000248
      4.62216      4.13737     11.42246         0.000010     -0.000570      0.000216
      2.25921      1.30470      9.86787         0.000019      0.000213      0.000489
      5.31364      2.65552      7.59867         0.000352     -0.000150      0.000279
      9.80153     10.73905      7.49649         0.000054     -0.000016     -0.000204
      3.68414      4.41906      2.09550        -0.000186      0.000444      0.001602
     10.15765      4.55332      8.14164        -0.001061     -0.000642     -0.000061
      6.17081      4.63603     13.64210         0.000326      0.000123      0.000057
      9.41017      6.10916     11.79247        -0.000280      0.000210      0.000186
      5.09901      8.85614      7.33607        -0.000042     -0.000474     -0.000717
     11.81794      9.15217     12.98270        -0.000065     -0.000191      0.000265
      6.00825      7.45467      3.55039        -0.000899     -0.000360     -0.000075
      9.20462      8.63085      1.43028         0.001026      0.000318      0.000793
      3.62460      1.55703     12.27910         0.000731      0.000621     -0.000317
     11.49160     11.63713      2.81929         0.001086     -0.000647     -0.000707
      7.48739     11.81258      8.66598         0.000415      0.000017     -0.000745
      7.66063      1.58989      6.56167        -0.000279      0.000191     -0.000853
     14.39565     11.96636     14.29790         0.000622      0.001025      0.005519
      2.83661      5.40764      5.59503         0.005741     -0.005527     -0.002451
     13.00262      6.87988      7.95496        -0.000523      0.000452      0.000746
     13.67364      8.97190     10.03552         0.000335      0.000497      0.000018
 -----------------------------------------------------------------------------------
    total drift:                                0.009296     -0.008895      0.005651
```

The levels, in eV, are:

```
on the mesh  k = 0.0000 0.0000 0.0000  highest filled 0.5282  lowest empty 3.6239
on the mesh  k = 0.0000 0.5000 0.0000  highest filled 0.5274  lowest empty 3.5740
at an edge   k = 0.0000 0.0000 0.0000  highest filled 0.5282  lowest empty 3.6240
at an edge   k = 0.0000 0.5000 0.5000  highest filled 0.5285  lowest empty 3.5295
```

The gap is 3.5295 − 0.5285 = 3.0010 eV.

At a target of 2.00 GPa the points were:

```
point 1
DAV:  10    -0.105285452842E+04    0.85722E-06   -0.28239E-05  3424   0.298E-02
   1 F= -.10528545E+04 E0= -.10528545E+04  d E =-.180058E-39
  in kB      18.58576    18.56659    18.53894    -0.02536     0.04358    -0.09294
  largest force 35.0 meV/Å
point 2
DAV:  13    -0.105276657317E+04   -0.70667E-06   -0.16500E-06  1600   0.101E-02
   1 F= -.10527666E+04 E0= -.10527666E+04  d E =-.893316E-17
  in kB      19.55443    19.59557    19.56890     0.02560     0.01673    -0.00829
  largest force 14.0 meV/Å
point 3
DAV:  10    -0.105276961030E+04    0.11130E-06   -0.64499E-06  1900   0.146E-02
   1 F= -.10527696E+04 E0= -.10527696E+04  d E =-.336371E-13
  in kB      19.54666    19.58430    19.54849     0.04025    -0.00130     0.00584
  largest force 10.2 meV/Å
point 4
DAV:   9    -0.105277346332E+04    0.22799E-05   -0.57560E-06  1880   0.186E-02
   1 F= -.10527735E+04 E0= -.10527735E+04  d E =-.536996E-33
  in kB      19.50885    19.55411    19.50257     0.03628    -0.00010     0.00348
  largest force 22.0 meV/Å
point 5
DAV:  14    -0.105280606509E+04    0.13999E-05   -0.23231E-06  1756   0.112E-02
   1 F= -.10528061E+04 E0= -.10528061E+04  d E =-.127501E-15
  in kB      18.76618    18.77743    18.62761    -0.03584     0.07552     0.03841
  largest force 82.8 meV/Å
point 6
DAV:  14    -0.105277314893E+04   -0.42229E-06   -0.63070E-06  1936   0.119E-02
   1 F= -.10527731E+04 E0= -.10527731E+04  d E =-.272496E-30
  in kB      19.49145    19.53799    19.48196     0.02805     0.00868     0.00520
  largest force 6.2 meV/Å
```

The last point's cell, positions and forces are:

```
  volume of cell :     1805.94
      direct lattice vectors                 reciprocal lattice vectors
    10.444186464  0.092825228  0.021721163     0.095985361 -0.024989523 -0.007796697
     2.991902426 11.464344647  0.088541755    -0.000755304  0.087507412 -0.010789704
     1.719067293  1.880958915 15.134746169    -0.000133338 -0.000476074  0.066147439

 POSITION                                       TOTAL-FORCE (eV/Angst)
 -----------------------------------------------------------------------------------
      1.49219      0.82618      1.01368         0.000578     -0.000373      0.000102
     10.40653      3.65486      3.92981        -0.000623      0.000026     -0.000354
     12.47996     11.50341     11.99625         0.001271     -0.000432      0.001154
     12.01168      2.97850     13.42006         0.000338      0.001201     -0.000461
      3.42877      7.53611     11.93949        -0.000537      0.000313     -0.000672
      5.91777     10.56103     13.12882        -0.001107      0.000029      0.000402
      8.97600      2.07264      8.84977         0.000502      0.000407     -0.000038
     11.49319      4.93142     10.36010        -0.000413     -0.000269     -0.000527
      5.19246      4.82481      4.39362        -0.000240     -0.000235      0.000623
      5.69197      3.04614      0.79680         0.000584      0.000052      0.000154
      8.19854      4.26771      5.94629         0.000592      0.000229     -0.000263
      7.83979      5.68730      9.35967         0.000466      0.000303     -0.000859
      4.69964      6.75378      1.10945         0.000096      0.000124     -0.000674
      3.87135      5.67027     14.91198         0.000337      0.000063      0.000115
      6.97471      7.12020     12.75536        -0.000038     -0.000063     -0.000413
      8.43820      3.55427     12.49142        -0.000272      0.000099     -0.000562
      9.13935      2.32548      1.52602         0.000014      0.000058      0.000197
     12.09725      6.04973      3.20312        -0.000772      0.000261     -0.000838
      2.84555      9.84098      1.74197         0.000367     -0.000306      0.000538
      2.78062      2.16911      3.42310         0.000378     -0.000562     -0.000369
     10.79539      6.57411     13.90933        -0.000812      0.000177      0.000016
     11.28006      7.40119      0.15531        -0.000486     -0.000132      0.000083
      6.58042      9.17673      9.52296        -0.000170      0.000247      0.000254
      7.24570      7.75432      5.90554        -0.000408      0.000191     -0.000177
     10.07133      8.53263     10.64374         0.000009      0.000341     -0.000078
      9.41340     10.00215     14.23513        -0.000182      0.000020      0.000002
      5.94055     11.19592      6.27751        -0.000184     -0.000063     -0.000062
      3.67039      8.40116      4.87010        -0.000018     -0.001024      0.000956
      6.77195      9.79708      2.48822        -0.000489     -0.000181      0.000328
      8.20606      6.11709      2.53787        -0.000256     -0.000086      0.000293
     10.52281      7.13269      7.04646         0.001023      0.000028     -0.000396
     13.21437     10.32138      8.01895        -0.000380     -0.001413      0.001478
      1.60854      3.26225      6.70319        -0.000532     -0.000628      0.000351
      4.65783      6.12763      8.23229         0.000982     -0.000181      0.000795
     10.27164      9.13424      3.88039        -0.000086     -0.000144      0.000699
     12.79158     12.12585      5.16134        -0.000083      0.000043     -0.000243
      5.44523      1.98964     14.20070         0.000136     -0.000011     -0.000220
      8.84274     12.03980     10.88681        -0.000137     -0.000264     -0.000326
      9.87141     11.00402      0.51007         0.000394     -0.000074      0.000293
      6.23111      1.29902      4.09079        -0.000104      0.000372      0.000024
      4.58104      4.09886     11.25194         0.000136     -0.000069     -0.000271
      2.16215      1.28847      9.76810        -0.000316      0.000637     -0.000107
      5.21157      2.67452      7.53290         0.000437      0.000567      0.000296
      9.65950     10.59159      7.42444         0.000018      0.000521     -0.000194
      3.62495      4.36194      2.08398        -0.000585     -0.000619      0.000399
     10.01081      4.54142      8.07322        -0.000204      0.000522      0.000007
      6.08210      4.60800     13.48796         0.000420     -0.000323     -0.000024
      9.30183      6.06051     11.69624         0.000244      0.000184      0.000209
      5.02200      8.75000      7.29343         0.000158      0.000793      0.000048
     11.65902      9.09185     12.84547         0.000282     -0.000060     -0.000117
      5.88389      7.39878      3.51564         0.000240      0.000081     -0.000078
      9.08874      8.51830      1.44832         0.000126     -0.000111     -0.000434
      3.56733      1.54979     12.14268         0.000347      0.000041      0.000246
     11.33255     11.51674      2.82702        -0.000163      0.000453     -0.000526
      7.37195     11.68139      8.59478         0.000503      0.000230     -0.000259
      7.54844      1.59680      6.51131        -0.000135      0.000414     -0.000165
     14.16212     11.90695     14.15588        -0.000330     -0.001126      0.003717
      2.75550      5.39089      5.57243        -0.001867      0.005838     -0.000877
     12.77076      6.85998      7.95274         0.001059     -0.004016     -0.003660
     13.47806      8.94675      9.97700        -0.000105     -0.002099      0.000461
 -----------------------------------------------------------------------------------
    total drift:                               -0.006595      0.002582      0.000381
```

The levels, in eV, are:

```
on the mesh  k = 0.0000 0.0000 0.0000  highest filled 0.8771  lowest empty 3.9196
on the mesh  k = 0.5000 0.0000 0.0000  highest filled 0.8638  lowest empty 3.8540
at an edge   k = 0.0000 0.0000 0.0000  highest filled 0.8773  lowest empty 3.9197
at an edge   k = 0.0000 0.5000 0.5000  highest filled 0.8790  lowest empty 3.8101
```

The gap is 3.8101 − 0.8790 = 2.9311 eV.

Together, the points are:

| pressure (GPa) | volume (Å³/atom) | energy (meV/atom) | a, b, c (Å) | space group | gap (eV) | Ag–Br (Å) | Au–Br (Å) | K–Br (Å) | Y–Br (Å) |
| --- | --- | --- | --- | --- | --- | --- | --- | --- | --- |
| 0.000 | 33.511 | 0.00 | 10.9129, 12.2380, 15.7491 | P1 | 3.115 | 2.7615 | 2.4294 | 3.2078 | 2.8041 |
| 0.498 | 32.338 | 1.67 | 10.7581, 12.1041, 15.6215 | P1 | 3.051 | 2.7606 | 2.4275 | 3.1834 | 2.7976 |
| 0.998 | 31.438 | 5.78 | 10.6348, 12.0017, 15.5159 | P1 | 3.001 | 2.7567 | 2.4258 | 3.1633 | 2.7916 |
| 1.999 | 30.099 | 18.03 | 10.4446, 11.8487, 15.3478 | P1 | 2.931 | 2.7486 | 2.4241 | 3.1302 | 2.7808 |

By 2.00 GPa the crystal's lengths have changed by -3.52% on average, and its mean bond lengths by -0.47% for Ag–Br, -0.22% for Au–Br, -2.42% for K–Br and -0.83% for Y–Br. The columns of bonds follow the same pairs of atoms at every pressure, those that at rest are within 1.2 times an atom's nearest distance and under 1 Å longer than the sum of the covalent radii, or else under 1.1 times that sum, counting only a cation's distances to anions. No kind of bond shortens nearly as much as the cell, so the volume is lost largely by bending or from the spaces between the polyhedra.

The Birch–Murnaghan equation of third order is P = (3K/2)(x⁷ − x⁵)[1 + (3/4)(K′ − 4)(x² − 1)], with x = (V₀/V)^(1/3). With V₀ held at 33.511 Å³/atom, a fit to 4 points gives K = 12.0 ± 0.1 GPa and K′ = 8.48 ± 0.10, where the error bars are the standard errors of the fit. It returns the pressures 0.000 0.497 0.999 1.998 GPa, and misses none by more than 0.001. A single crystal under pressure has the same stress everywhere, so K should equal Reuss's bound from the elastic tensor, which is 11.8 GPa.

The parabola through the three points nearest to zero pressure gives the gap a slope of -140.6 ± 4.0 meV/GPa. Against the logarithm of the volume the slope, which is the gap's deformation potential, is +1.78 ± 0.08 eV. The error bar is the largest change as further points join the fit.

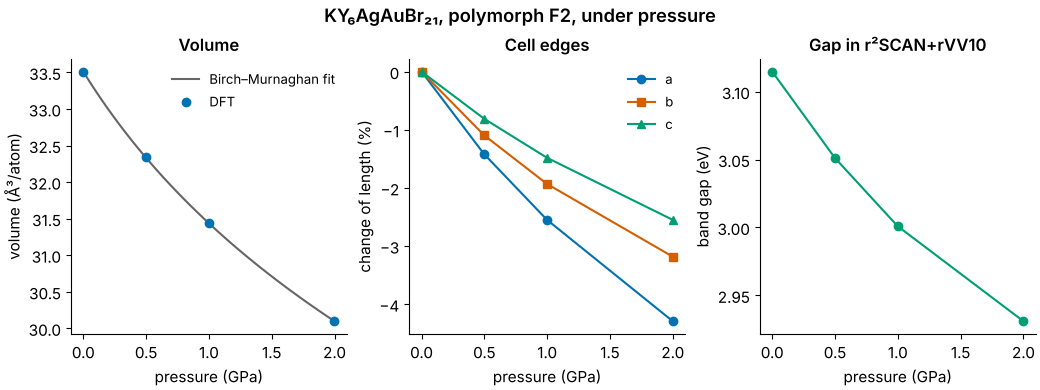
The volume of polymorph F2 against pressure (left), and the change in its cell's edges (middle) and its gap in DFT (right). That is the conventional P1 cell of these runs, whose a, b and c at rest are 10.91, 12.24 and 15.75 Å. At 2.00 GPa the volume is 10.2% smaller than at rest.

### As a strained film

The (0 0 1) planes are the lattice's most widely spaced, with the normal (0.00, 0.00, 1.00), and are the one orientation tried for a film. That plane is stretched or squeezed equally in all directions, as a substrate would hold it, with a positive misfit for a stretch, while the atoms, the thickness and the tilt of the cell's third axis relax. The cell is bulk crystal, with no surface or interface.

At a misfit of -2.0% the points were:

```
point 1
DAV:  13    -0.105374795628E+04   -0.21899E-05   -0.52826E-06  1984   0.133E-02
   1 F= -.10537480E+04 E0= -.10537480E+04  d E =-.761545E-19
  in kB       3.44241     4.03673    -0.94667     0.43439     0.05163    -0.03654
  largest force 14.2 meV/Å
point 2
DAV:  12    -0.105375051530E+04   -0.20369E-05   -0.21000E-06  1680   0.118E-02
   1 F= -.10537505E+04 E0= -.10537505E+04  d E =-.129268E-29
  in kB       3.79275     4.20790    -0.49641     0.37848     0.01785    -0.02232
  largest force 5.4 meV/Å
```

The last point's cell, positions and forces are:

```
  volume of cell :     1964.66
      direct lattice vectors                 reciprocal lattice vectors
    10.694501650  0.013913043  0.049723908     0.093573627 -0.023950415 -0.007844947
     2.975591687 11.618253714  0.022295771    -0.000066542  0.086107268 -0.009781615
     1.787406398  1.799277856 15.826831316    -0.000293891 -0.000046056  0.063222268

 POSITION                                       TOTAL-FORCE (eV/Angst)
 -----------------------------------------------------------------------------------
      1.44907      0.88849      0.92648         0.000406     -0.001005      0.001013
     10.69086      3.50550      4.19901        -0.000983     -0.000924     -0.001699
     12.73803     11.47515     12.72019        -0.000429      0.001205     -0.000167
     12.32490      2.76431     14.01820         0.000319     -0.000391      0.001305
      3.41488      7.63720     12.40015         0.000961      0.001396     -0.001427
      6.05920     10.67422     13.68768        -0.000230      0.000828      0.000277
      9.25473      1.94017      9.08036         0.000125     -0.000152      0.000024
     11.64858      4.83050     10.77543         0.000033     -0.001870     -0.000629
      5.25267      4.82522      4.52220         0.001118     -0.001718     -0.001708
      5.77644      3.08305      0.79849        -0.000185     -0.001416      0.000022
      8.42066      4.21145      6.24152         0.001131     -0.000021      0.000240
      8.05894      5.62222      9.77078        -0.000381     -0.000129     -0.000588
      4.75524      6.82834      1.28344        -0.000994     -0.000853     -0.000712
      4.07323      5.69716     15.58443        -0.001016     -0.001071      0.002330
      7.14280      7.05031     13.26506        -0.000402     -0.000435     -0.000227
      8.61251      3.52314     13.08445         0.000239     -0.000447      0.000124
      9.33811      2.25902      1.71776         0.000848      0.000033     -0.000365
     12.36811      5.93361      3.30998        -0.000512     -0.001871      0.001003
      2.77776     10.03030      1.73696         0.000083      0.001151      0.001305
      2.82822      2.14068      3.43315        -0.000947     -0.000182     -0.000510
     11.03199      6.44988     14.38281         0.000451     -0.001075      0.001307
     11.38869      7.40828      0.16506         0.001292     -0.000538     -0.000247
      6.70369      9.22688      9.78222         0.000922      0.000080     -0.000877
      7.34294      7.80116      6.11432         0.000499     -0.001681      0.000011
     10.26935      8.53819     11.25008        -0.000160     -0.000614     -0.000198
      9.63586      9.96026     14.91147        -0.000610      0.000904     -0.000351
      6.00947     11.32322      6.65006        -0.000774      0.001263     -0.001109
      3.79434      8.45067      5.05959        -0.001064      0.001035     -0.000032
      6.86444      9.78993      2.55229        -0.001113      0.000934     -0.000752
      8.34139      6.17914      2.66330         0.001440     -0.002135      0.000134
     10.79233      7.10123      7.45466        -0.000531      0.000148      0.000783
     13.51239     10.20284      8.38513        -0.001552      0.000732      0.002137
      1.64285      3.40108      6.96796         0.000164     -0.001223     -0.001276
      4.73523      6.18411      8.50800         0.001830     -0.001498      0.001243
     10.45258      9.14462      3.90247         0.000579     -0.000064      0.000712
     12.90285     12.09855      5.35629         0.000306      0.000837     -0.002550
      5.56911      1.92654     14.81114        -0.001466     -0.000348     -0.000454
      8.93766     12.12843     11.30307        -0.000051     -0.000568      0.000761
      9.96620     11.09826      0.62083         0.001073      0.001391      0.000995
      6.42234      1.23887      4.31851         0.000052      0.000670     -0.000320
      4.68903      4.10950     11.91795        -0.000219     -0.000227      0.000757
      2.35167      1.28210     10.24751        -0.000065      0.000656      0.001290
      5.38704      2.59789      7.87271        -0.000207      0.000722      0.000299
      9.81368     10.69910      7.74972         0.001039     -0.000477     -0.000142
      3.70282      4.37236      2.15352        -0.000815      0.000508     -0.000025
     10.22332      4.47878      8.42573        -0.000013      0.000336     -0.000033
      6.26318      4.56523     14.14477        -0.000219     -0.000244     -0.000532
      9.48259      6.00179     12.15837        -0.000007      0.000186     -0.000241
      5.12609      8.81616      7.53854         0.000705     -0.000404      0.000156
     11.88286      9.03908     13.47981        -0.000428      0.002090     -0.000808
      6.02179      7.41169      3.68631        -0.000317     -0.000894      0.000182
      9.19937      8.56702      1.46891        -0.000128      0.001340     -0.000301
      3.70001      1.50258     12.69367         0.000336      0.000764     -0.000383
     11.49280     11.57759      2.92380         0.001949     -0.001114      0.000058
      7.51324     11.78145      8.96568         0.000395      0.000508      0.000696
      7.70630      1.52291      6.77257         0.000934      0.000602     -0.000454
     14.50599     11.81674     14.84612         0.000858      0.004358     -0.000866
      2.77815      5.51613      5.69835        -0.004162      0.003383     -0.000573
     13.09113      6.78582      8.21797        -0.001197     -0.000785      0.001146
     13.74658      8.85964     10.38322         0.001087     -0.001686      0.000242
 -----------------------------------------------------------------------------------
    total drift:                               -0.001751      0.008126     -0.001472
```

The levels, in eV, are:

```
on the mesh  k = 0.0000 0.0000 0.0000  highest filled 0.1872  lowest empty 3.3275
on the mesh  k = 0.0000 0.5000 0.0000  highest filled 0.1870  lowest empty 3.3018
at an edge   k = 0.0000 0.0000 0.0000  highest filled 0.1874  lowest empty 3.3276
at an edge   k = 0.0000 0.5000 0.5000  highest filled 0.1900  lowest empty 3.2736
```

The gap is 3.2736 − 0.1900 = 3.0836 eV.

At a misfit of +2.0% the points were:

```
point 1
DAV:  15    -0.105376480991E+04    0.10864E-05   -0.52458E-06  1960   0.835E-03
   1 F= -.10537648E+04 E0= -.10537648E+04  d E =-.165341E-27
  in kB      -3.49931    -3.23242     0.09210    -0.68869    -0.04167     0.06544
  largest force 14.7 meV/Å
point 2
DAV:  12    -0.105376743147E+04   -0.59251E-06   -0.26304E-06  1680   0.127E-02
   1 F= -.10537674E+04 E0= -.10537674E+04  d E =-.163838E-21
  in kB      -3.84191    -3.58665    -0.42657    -0.65657    -0.01229     0.03816
  largest force 12.1 meV/Å
point 3
DAV:  10    -0.105376740867E+04    0.49614E-06   -0.11894E-05  2432   0.162E-02
   1 F= -.10537674E+04 E0= -.10537674E+04  d E =-.797551E-19
  in kB      -3.80325    -3.54071    -0.46495    -0.65273     0.00545    -0.00090
  largest force 66.0 meV/Å
point 4
DAV:  10    -0.105376751733E+04   -0.11774E-05   -0.13696E-05  2280   0.192E-02
   1 F= -.10537675E+04 E0= -.10537675E+04  d E =-.152311E-17
  in kB      -3.81459    -3.54013    -0.47778    -0.67123     0.01264    -0.01872
  largest force 50.6 meV/Å
point 5
DAV:   8    -0.105376725985E+04   -0.28242E-05   -0.24428E-05  3120   0.190E-02
   1 F= -.10537673E+04 E0= -.10537673E+04  d E =-.281183E-16
  in kB      -3.75092    -3.46136    -0.49677    -0.68624     0.03875    -0.07912
  largest force 16.5 meV/Å
point 6
DAV:   8    -0.105376750308E+04   -0.78450E-06   -0.80240E-06  2000   0.133E-02
   1 F= -.10537675E+04 E0= -.10537675E+04  d E =-.668883E-16
  in kB      -3.80759    -3.54261    -0.45503    -0.67471     0.00998    -0.01388
  largest force 10.9 meV/Å
point 7
DAV:  11    -0.105376741473E+04   -0.40250E-06   -0.10434E-05  2320   0.108E-02
   1 F= -.10537674E+04 E0= -.10537674E+04  d E =-.101131E-15
  in kB      -3.84360    -3.59446    -0.41861    -0.65410    -0.01111     0.04276
  largest force 10.2 meV/Å
point 8
DAV:   8    -0.105376751917E+04   -0.69470E-06   -0.17709E-05  2536   0.144E-02
   1 F= -.10537675E+04 E0= -.10537675E+04  d E =-.219608E-15
  in kB      -3.81881    -3.55324    -0.44131    -0.65540     0.00431     0.01036
  largest force 4.5 meV/Å
```

The last point's cell, positions and forces are:

```
  volume of cell :     2057.82
      direct lattice vectors                 reciprocal lattice vectors
    11.130994697  0.014430675 -0.045877652     0.089838779 -0.023028081 -0.007352927
     3.097056925 12.092429745 -0.031231031    -0.000148110  0.082708681 -0.009919225
     1.721514777  1.836029311 15.283512057     0.000269373  0.000099886  0.065387646

 POSITION                                       TOTAL-FORCE (eV/Angst)
 -----------------------------------------------------------------------------------
      1.45701      0.92125      0.97861        -0.000137      0.000409      0.000508
     11.11715      3.64250      3.84875        -0.000051     -0.000454     -0.000516
     13.17438     11.74045     12.16741         0.000200      0.000003     -0.000333
     12.79838      2.80732     13.36539         0.000711     -0.000082      0.000277
      3.24131      7.81485     11.94472        -0.000183      0.000877      0.001057
      6.28926     11.23486     13.19639        -0.000695     -0.000386      0.000031
      9.56162      2.06944      8.74829        -0.000126      0.000086      0.000231
     11.85181      4.99858     10.42538        -0.000247      0.000432      0.000846
      5.47004      5.07696      4.38054        -0.000289      0.000460      0.000497
      5.93478      3.27465      0.80183        -0.000202      0.000446      0.000174
      8.73483      4.26618      5.84955        -0.000099     -0.000182     -0.000286
      8.31947      5.86167      9.27073        -0.000200     -0.000122     -0.000346
      4.87500      7.05733      1.15806        -0.000041      0.000371     -0.000192
      4.13503      5.85825     15.00218        -0.000059     -0.000102      0.000077
      7.24060      7.24044     12.71475         0.000059     -0.000081     -0.000083
      8.79669      3.76350     12.62474        -0.000214      0.000214      0.000212
      9.65457      2.21982      1.48636         0.000776     -0.000230      0.000477
     12.93260      6.12691      3.20969        -0.000280     -0.000058     -0.000882
     13.90986     10.50336      1.48799        -0.000250      0.000312     -0.000415
      2.95061      2.35945      3.36359        -0.000690      0.000509     -0.000294
     11.24969      6.77482     13.89697         0.000182      0.000056      0.000112
     11.70844      7.69496      0.15587        -0.000261      0.000105      0.000129
      6.92905      9.69168      9.42529         0.000074     -0.000013      0.000152
      7.55380      8.05913      5.92767        -0.000041      0.000588      0.000104
     10.52817      8.77475     10.73565         0.000095      0.000194     -0.000301
      9.93503     10.39209     14.22757        -0.000017     -0.000258     -0.000166
      6.26611     11.68102      6.25457        -0.000112      0.000233     -0.000109
      4.03950      8.79936      4.75036         0.000041      0.000210     -0.000100
      7.12328     10.07326      2.39889         0.000250      0.000114     -0.000231
      8.64392      6.53059      2.49206        -0.000412     -0.000331      0.000192
     11.22561      7.24071      7.09419         0.000097      0.000072      0.000963
     14.12066     10.61051      7.94909         0.000126     -0.000348     -0.000653
      1.54067      3.49456      6.79045        -0.000659      0.000252      0.000060
      4.80071      6.55273      8.14124         0.000096     -0.000366     -0.000502
     10.89918      9.57719      3.70179        -0.000162     -0.000439      0.000186
     13.32448     12.63779      5.04409        -0.000148      0.000315      0.000257
      5.64682      2.11638     14.37656        -0.000280      0.000343      0.000409
      9.20114     12.60282     10.88113         0.000027      0.000399      0.000180
     10.27727     11.48471      0.44460        -0.000053     -0.000217      0.000101
      6.70133      1.25622      4.03498         0.000241     -0.000379     -0.000471
      4.79226      4.20177     11.40848        -0.000424     -0.000336     -0.000075
      2.53822      1.33406      9.77472         0.000140     -0.000506     -0.000080
      5.58431      2.59686      7.51206         0.000081     -0.000185     -0.000084
     10.21749     11.20858      7.39556        -0.000224      0.000271      0.000129
      3.82544      4.60173      2.08512        -0.000331      0.000547     -0.000257
     10.51374      4.62526      8.04498        -0.000140      0.000142      0.000395
      6.37740      4.73414     13.60996        -0.000539      0.000245      0.000166
      9.66770      6.26769     11.70253        -0.000213      0.000347     -0.000300
      5.31500      9.21425      7.22225        -0.000192      0.000214      0.000086
     12.19229      9.32162     12.91993         0.000229      0.000138     -0.000209
      6.26700      7.66388      3.48227        -0.000345      0.000843      0.000209
      9.52257      8.96076      1.35657        -0.000176     -0.000628      0.000096
      3.82326      1.58608     12.24090         0.000449     -0.001027      0.000281
     11.90894     12.01572      2.64148         0.000558     -0.000801      0.000420
      7.82660     12.21155      8.51773         0.000187      0.000271      0.000293
      7.97748      1.58959      6.48160        -0.000035      0.000265      0.000104
     15.04656     12.30694     14.04643         0.001319     -0.004308     -0.000426
      2.97846      5.43901      5.60018         0.003594      0.002019     -0.001412
     13.55997      7.04997      7.77741        -0.000363      0.000046     -0.001211
     14.18325      9.15096      9.87796        -0.000647     -0.000514      0.000522
 -----------------------------------------------------------------------------------
    total drift:                                0.006151     -0.003825      0.004408
```

The levels, in eV, are:

```
on the mesh  k = 0.0000 0.0000 0.0000  highest filled -0.1465  lowest empty 3.0285
on the mesh  k = 0.5000 0.0000 0.0000  highest filled -0.1656  lowest empty 3.0091
at an edge   k = 0.0000 0.0000 0.0000  highest filled -0.1464  lowest empty 3.0285
at an edge   k = 0.0000 0.5000 0.5000  highest filled -0.1509  lowest empty 3.0093
```

The gap is 3.0091 − (-0.1464) = 3.1555 eV.

The stress that the unstrained cell keeps does work on any strain, which would favour one sign. So the strain energy is the energy less V₀ σ₀:ε, where ε is the whole strain of the relaxed cell. Together, the points are:

| misfit (%) | energy (meV/atom) | strain energy (meV/atom) | from the elastic tensor (meV/atom) | mean tension in the plane (GPa) | strain along the normal (%) | space group | gap (eV) |
| --- | --- | --- | --- | --- | --- | --- | --- |
| -2.0 | 1.74 | 1.75 | 1.60 | -0.444 | 1.74 | P1 | 3.084 |
| 0.0 | 0.00 | 0.00 | 0.00 | 0.000 | 0.00 | P1 | 3.115 |
| 2.0 | 1.46 | 1.45 | 1.60 | 0.327 | -1.63 | P1 | 3.155 |

The elastic tensor gives this plane a biaxial modulus M of 19.2 GPa, an energy of M e² per volume, and a strain along the normal of -0.83 e. The strain energies depart from that as the response stops being linear.

A strain can split a band edge or change which band it is, so the gap's slope is given for each side, from the unstrained point and the nearest other. For each 1% by which the misfit rises it is +16 meV when squeezed and +20 meV when stretched.

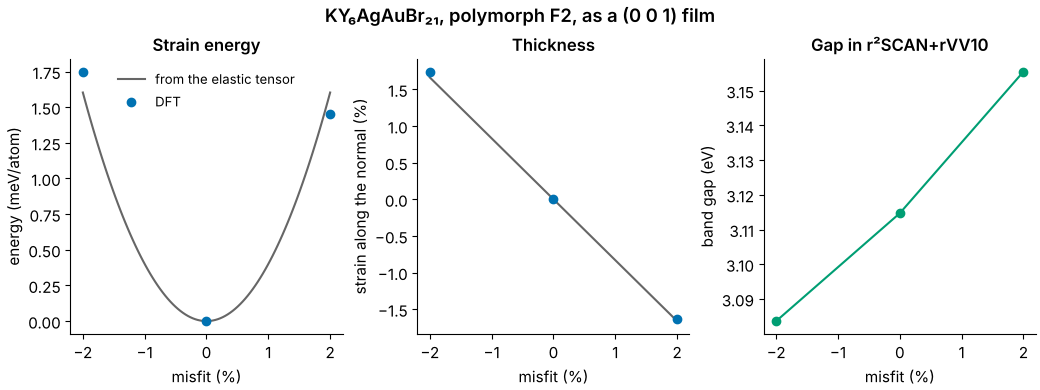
The strain energy of polymorph F2 when its (0 0 1) plane is stretched or squeezed equally in all directions (left), and its strain along the normal (middle) and its gap in DFT (right). The grey lines are what the elastic tensor predicts.

### How far to trust it

The error bars are those of the fits, and leave out the functional's error and the effect of temperature. These runs follow this polymorph alone, in its own cell and symmetry, so they would miss most transitions. These gaps are those of r²SCAN+rVV10, which are usually too small, so their changes mean more than their sizes.

## Ideal strength of KY6AgAuBr21, polymorph F2

The ideal strength is the highest stress that a perfect crystal bears before it gives way. A real one fails at its flaws far sooner, but the ideal strength sets the limit, and shows which bonds go first and whether shear or tension is the easier way to fail.

This polymorph has several orderings, and the values are for one of them: F2-1, 60 atoms in P1, standing for 68% of the weight at 300 K.

The settings and the unstrained structure are those of the elastic constants: VASP with plane waves up to 600 eV and r²SCAN+rVV10, in a cell of 60 atoms with a 2×2×1 k-mesh. There is no spin polarisation or spin–orbit coupling. A load is applied in steps, each to the last one's relaxed cell. One strain is imposed, and the other five and the atoms relax until those stresses match the unstrained cell's, to forces under 10 meV/Å, or 20 after eight points. A relaxation starts from a guess in the open learned potential PET-OMat, where that stays near the start. That guess could break a bond too soon, so where the stress falls by over 3% straight after its highest, the step is done again without it. A load ends once its stress has fallen by about 2% from its highest, or after twelve steps, or at a step that doesn't settle. So only the first peak is found, which may be a slip or a change of structure rather than a fracture. The first pull is across the most widely spaced planes. The shear slides the most widely spaced planes along their shortest repeat, in one sense only. The cell keeps whatever symmetry the load leaves it, so a weaker way of failing that breaks that symmetry, or needs a larger cell, would be missed. The numbers of k-points and of points in the Fourier grids stay as they were, so along a stretch the k-mesh gets finer and the grids coarser.

For each point the listings have VASP's last cycle, its energy in eV and its stress, and then the largest force. The stress is in kbar, in the order xx, yy, zz, xy, yz, zx, and is positive in compression. In the tables it is multiplied by −0.1 and resolved on the load. It is the true stress, and the strain is the engineering one. Normal stresses first have the finite basis's offset taken off, which is 0.040 GPa, with tension positive, times the unstrained volume over the cell's own. The unstrained cell keeps a stress of 0.005 0.001 0.005 0.000 -0.001 -0.003 GPa, with tension positive and in the order xx, yy, zz, yz, xz, xy. Indices are the conventional cell's, and Cartesian directions refer to the frame that has x along a and y in the plane of a and b. The unstrained cell's last point was:

```
DAV:  14    -0.105385517206E+04   -0.29104E-08   -0.14880E-08  1408   0.678E-04
   1 F= -.10538552E+04 E0= -.10538552E+04  d E =-.505351E-16
  in kB      -0.44540    -0.40950    -0.45386     0.03342     0.00370     0.00539
```

Gaps are followed on the k-mesh alone, whose points are in the calculated cell's reciprocal vectors, so the true one may be smaller.

The levels, in eV, are:

```
on the mesh  k = 0.0000 0.0000 0.0000  highest filled 0.0253  lowest empty 3.1843
on the mesh  k = 0.5000 0.0000 0.0000  highest filled 0.0128  lowest empty 3.1578
```

The gap is 3.1578 − 0.0253 = 3.1325 eV.

### The pull across (0 0 1)

In Cartesian axes the pull is along (0.00, 0.00, 1.00). Each step adds a strain of 4% to the last cell. At step 2 the stress fell when the relaxation started from the guess, so that run is set aside, and from that step on the listings are of runs without one.

Step 1:

```
point 1
DAV:  13    -0.105371807993E+04    0.86914E-06   -0.43881E-06  2016   0.206E-02
   1 F= -.10537181E+04 E0= -.10537181E+04  d E =-.366148E-22
  in kB      -0.04980     0.08580    -4.37309    -0.01792     0.09823    -0.00486
  largest force 28.2 meV/Å
point 2
DAV:  12    -0.105372120228E+04    0.18704E-05   -0.19438E-06  1720   0.958E-03
   1 F= -.10537212E+04 E0= -.10537212E+04  d E =-.228002E-32
  in kB      -0.41993    -0.47165    -4.97974    -0.00809     0.05484    -0.02990
  largest force 7.0 meV/Å
```

The last point's cell, positions and forces are:

```
  volume of cell :     2043.94
      direct lattice vectors                 reciprocal lattice vectors
    10.697938566  0.071564657  0.113778272     0.093729615 -0.024169682 -0.008648112
     3.038782890 11.842022325 -0.161187338    -0.000478545  0.084457211 -0.008127302
     1.894385984  1.565470077 16.156492363    -0.000664843  0.001012808  0.061874442

 POSITION                                       TOTAL-FORCE (eV/Angst)
 -----------------------------------------------------------------------------------
      1.49741      0.85060      0.90111        -0.002371      0.002397     -0.000226
     10.71702      3.53786      4.31801         0.001405     -0.002250     -0.000970
     12.85924     11.45247     13.09052        -0.001324      0.004999     -0.003720
     12.46212      2.59301     14.37634        -0.001433      0.001515      0.000701
      3.50663      7.58515     12.46749         0.000541     -0.002103     -0.000197
      6.28384     10.71406     13.73294         0.001380      0.000738      0.000292
      9.35441      1.92290      9.19005         0.002339     -0.003540      0.003963
     11.71788      4.79562     10.95041         0.000492     -0.001233     -0.000155
      5.30543      4.89092      4.50007         0.001303     -0.001083     -0.001204
      5.80428      3.13647      0.76217         0.000712     -0.001073     -0.000785
      8.44417      4.23399      6.42007         0.002791     -0.000937     -0.002210
      8.13035      5.61110     10.01375        -0.000774      0.000695     -0.000150
      4.76313      6.89653      1.28287        -0.000845     -0.000301      0.001565
      4.20434      5.49964     15.89760        -0.001168     -0.000119      0.002162
      7.23434      6.92277     13.57231        -0.001022      0.000073     -0.000537
      8.76079      3.44052     13.31786         0.000132     -0.000818      0.000376
      9.36662      2.24016      1.83673         0.000501      0.000882      0.000203
     12.38749      6.00189      3.39861        -0.000742     -0.000928      0.001286
      2.84141     10.20373      1.52543         0.000876      0.000807     -0.000255
      2.87361      2.16988      3.40804        -0.001310     -0.000474     -0.000989
     11.18985      6.35894     14.60349        -0.000169     -0.000817     -0.000486
     11.41969      7.55179      0.13404         0.001252     -0.000407     -0.001356
      6.87012      9.30908      9.73939         0.000385      0.000280      0.000506
      7.41733      7.89373      6.08228         0.000761     -0.002105     -0.000224
     10.33369      8.52805     11.57312        -0.000848      0.003108     -0.004510
      9.77370      9.89523     15.23806        -0.001223      0.001513     -0.001186
      6.06701     11.44317      6.67983        -0.000296      0.001274      0.000697
      3.85125      8.53005      5.07415        -0.001234      0.000692      0.001288
      6.88429      9.88928      2.54723         0.000020      0.000677     -0.000313
      8.41353      6.32577      2.64276         0.000755     -0.001185      0.000983
     10.83789      7.15774      7.69497        -0.000106      0.000030      0.001055
     13.61642     10.29769      8.56388        -0.001759      0.001385     -0.000502
      1.69492      3.43729      7.02132         0.000824     -0.001064     -0.000957
      4.84094      6.25102      8.47325         0.000366     -0.000149      0.000179
     10.56032      9.33871      3.85835         0.001502     -0.000129     -0.000937
     12.99648     12.30112      5.30779         0.000888      0.000429     -0.003395
      5.73676      1.73735     15.04159        -0.001054      0.000629      0.001177
      9.10560     12.20327     11.28364        -0.001599     -0.000002      0.001347
      9.95639     11.29903      0.63075         0.000041      0.001724     -0.000700
      6.46789      1.26204      4.45510        -0.000668      0.001101      0.000044
      4.79028      3.97749     12.21523        -0.000012     -0.000227      0.001131
      2.45778      1.16441     10.49070         0.001486      0.001226      0.001094
      5.41655      2.52344      8.06643        -0.000981      0.000476     -0.000154
      9.94661     10.88657      7.67042         0.002445     -0.003691      0.005426
      3.73022      4.41727      2.13833         0.000639      0.000696      0.000042
     10.27297      4.50233      8.59940         0.000831     -0.001089     -0.002043
      6.39896      4.40562     14.42872        -0.000835      0.000392      0.001697
      9.58188      5.95036     12.40215         0.001306     -0.001368      0.000119
      5.22316      8.90947      7.54086         0.000507     -0.000638      0.000273
     12.00920      8.98431     13.77596        -0.000285     -0.001204      0.001791
      6.06698      7.48973      3.66584         0.000347     -0.000958      0.000539
      9.25494      8.73691      1.45626        -0.001280      0.000611      0.000765
      3.83858      1.33554     12.93428        -0.001152     -0.000808     -0.000461
     11.57786     11.78330      2.86420        -0.000170     -0.000261     -0.000657
      7.64695     11.89530      8.95646        -0.001241      0.001113      0.000079
      7.74715      1.52070      6.91578         0.001139      0.000370     -0.000887
     14.74519     11.84786     15.05862        -0.000506      0.000113     -0.002359
      2.82306      5.55341      5.71926        -0.002797      0.001747     -0.000924
     13.17845      6.86487      8.32507         0.000474     -0.000454      0.001769
     13.84723      8.90186     10.53226         0.000767     -0.000275      0.000901
 -----------------------------------------------------------------------------------
    total drift:                               -0.001154      0.000012     -0.000655
```

The levels, in eV, are:

```
on the mesh  k = 0.0000 0.0000 0.0000  highest filled -0.1228  lowest empty 3.0482
on the mesh  k = 0.5000 0.5000 0.0000  highest filled -0.1260  lowest empty 3.0386
```

The gap is 3.0386 − (-0.1228) = 3.1614 eV.

Step 2:

```
point 1
DAV:  15    -0.105287564624E+04   -0.19075E-05   -0.11448E-05  2640   0.121E-02
   1 F= -.10528756E+04 E0= -.10528756E+04  d E =-.225827E-14
  in kB     -10.85715    -8.24163   -27.75005    -0.12324    -0.44269    -2.51438
  largest force 605.9 meV/Å
point 2
DAV:  14    -0.105333398143E+04   -0.55746E-06   -0.24053E-06  1760   0.142E-02
   1 F= -.10533340E+04 E0= -.10533340E+04  d E =-.532799E-32
  in kB      -1.02312    -0.71396   -12.11420    -0.02520    -0.83206     1.16746
  largest force 55.6 meV/Å
point 3
DAV:  12    -0.105339946824E+04   -0.21424E-05   -0.32745E-06  1936   0.118E-02
   1 F= -.10533995E+04 E0= -.10533995E+04  d E =-.180756E-28
  in kB      -0.43950    -0.09217    -9.61453     0.12089    -0.46483     0.39615
  largest force 30.8 meV/Å
point 4
DAV:  12    -0.105344419635E+04   -0.70770E-06   -0.35209E-06  1920   0.152E-02
   1 F= -.10534442E+04 E0= -.10534442E+04  d E =-.432537E-29
  in kB      -0.52486    -0.03716    -7.76267     0.18838    -0.30715     0.07041
  largest force 29.0 meV/Å
point 5
DAV:  12    -0.105348034803E+04   -0.83590E-06   -0.28477E-06  1868   0.109E-02
   1 F= -.10534803E+04 E0= -.10534803E+04  d E =-.432890E-28
  in kB      -0.56996    -0.08252    -6.39840     0.22339    -0.22502    -0.01600
  largest force 32.7 meV/Å
point 6
DAV:  12    -0.105351085007E+04   -0.22301E-05   -0.57881E-06  1944   0.195E-02
   1 F= -.10535109E+04 E0= -.10535109E+04  d E =-.204475E-30
  in kB      -0.65710    -0.17938    -5.28007     0.24958    -0.20706     0.05040
  largest force 31.1 meV/Å
point 7
DAV:  12    -0.105354101454E+04   -0.12577E-05   -0.24302E-06  1880   0.109E-02
   1 F= -.10535410E+04 E0= -.10535410E+04  d E =-.261565E-29
  in kB      -0.63865    -0.23206    -4.02357     0.20965    -0.21538     0.05618
  largest force 29.0 meV/Å
point 8
DAV:  12    -0.105356791918E+04   -0.22640E-05   -0.43930E-06  1888   0.150E-02
   1 F= -.10535679E+04 E0= -.10535679E+04  d E =-.318851E-30
  in kB      -0.52206    -0.26560    -2.89714     0.16227    -0.13746     0.01933
  largest force 29.0 meV/Å
point 9
DAV:  12    -0.105359617614E+04   -0.57340E-06   -0.28076E-06  1912   0.111E-02
   1 F= -.10535962E+04 E0= -.10535962E+04  d E =-.310091E-29
  in kB      -0.57064    -0.34300    -1.41974     0.13671    -0.12631     0.09599
  largest force 27.5 meV/Å
point 10
DAV:  13    -0.105361984049E+04   -0.25833E-06   -0.28949E-06  1816   0.111E-02
   1 F= -.10536198E+04 E0= -.10536198E+04  d E =-.103830E-30
  in kB      -0.49712    -0.33762     0.02421     0.07561    -0.11511     0.04834
  largest force 24.0 meV/Å
point 11
DAV:  12    -0.105363727493E+04   -0.27377E-05   -0.66882E-06  2056   0.195E-02
   1 F= -.10536373E+04 E0= -.10536373E+04  d E =-.559869E-31
  in kB      -0.35580    -0.36657     1.39252     0.01532    -0.07108     0.03949
  largest force 41.3 meV/Å
point 12
DAV:  12    -0.105364670272E+04   -0.29223E-05   -0.39569E-06  2048   0.201E-02
   1 F= -.10536467E+04 E0= -.10536467E+04  d E =-.204077E-29
  in kB      -0.41531    -0.41143     3.02577    -0.06744    -0.03948     0.02993
  largest force 68.2 meV/Å
point 13
DAV:  12    -0.105364992423E+04   -0.15515E-05   -0.84296E-06  2296   0.219E-02
   1 F= -.10536499E+04 E0= -.10536499E+04  d E =-.342806E-28
  in kB      -0.45639    -0.41909     3.49927    -0.05672    -0.17153     0.09685
  largest force 39.6 meV/Å
point 14
DAV:  13    -0.105364744581E+04   -0.23325E-05   -0.15375E-05  2944   0.271E-02
   1 F= -.10536474E+04 E0= -.10536474E+04  d E =-.278812E-28
  in kB      -0.53669    -0.41927     3.86189     0.07749    -0.27819     0.09064
  largest force 58.5 meV/Å
point 15
DAV:  13    -0.105365178677E+04   -0.18299E-06   -0.58936E-06  1968   0.154E-02
   1 F= -.10536518E+04 E0= -.10536518E+04  d E =-.126011E-26
  in kB      -0.43537    -0.44044     3.32995     0.06443    -0.16926     0.14671
  largest force 23.1 meV/Å
point 16
DAV:  12    -0.105365298776E+04   -0.26194E-05   -0.19514E-05  2752   0.176E-02
   1 F= -.10536530E+04 E0= -.10536530E+04  d E =-.103928E-25
  in kB      -0.54853    -0.40770     3.30840     0.05665    -0.21029     0.12113
  largest force 21.4 meV/Å
point 17
DAV:  13    -0.105365296565E+04   -0.18871E-05   -0.28527E-05  3264   0.165E-02
   1 F= -.10536530E+04 E0= -.10536530E+04  d E =-.166928E-24
  in kB      -0.40477    -0.37051     3.52481    -0.00093    -0.14433     0.03151
  largest force 22.2 meV/Å
point 18
DAV:  13    -0.105365297215E+04    0.31975E-06   -0.39377E-06  2024   0.213E-02
   1 F= -.10536530E+04 E0= -.10536530E+04  d E =-.140743E-22
  in kB      -0.38646    -0.34664     3.54917     0.00591    -0.14991     0.03528
  largest force 25.5 meV/Å
point 19
DAV:  11    -0.105365414824E+04   -0.16298E-08   -0.51809E-06  1992   0.103E-02
   1 F= -.10536541E+04 E0= -.10536541E+04  d E =-.969840E-33
  in kB      -0.51110    -0.44931     3.71418     0.04138    -0.01305     0.02880
  largest force 9.4 meV/Å
```

The last point's cell, positions and forces are:

```
  volume of cell :     2007.69
      direct lattice vectors                 reciprocal lattice vectors
     9.998266548  0.539773220  0.617733727     0.102558095 -0.029314274 -0.015508474
     3.356585972 12.257248804 -0.971552183    -0.004404297  0.082712141 -0.000988225
     2.633502475  0.340613262 16.771615485    -0.004032563  0.005871085  0.060138512

 POSITION                                       TOTAL-FORCE (eV/Angst)
 -----------------------------------------------------------------------------------
      1.54074      0.85004      0.86325        -0.000395      0.000907      0.000514
     10.44026      3.60214      4.84352         0.000375     -0.001879     -0.001378
     13.01207     11.09430     13.50947        -0.000430      0.000510      0.000403
     12.29627      2.02708     15.66040        -0.000013      0.000097      0.000978
      4.41976      6.78074     12.13701         0.000517      0.000537     -0.000065
      7.24100     10.14760     13.34949        -0.000386      0.000545      0.000395
      9.50606      1.74476      9.61006         0.000695      0.000298     -0.000561
     11.86975      4.60733     11.24093         0.000099      0.000059     -0.000738
      5.69565      4.86307      4.20035        -0.000136     -0.001529      0.000773
      5.83601      3.42087      0.41351        -0.000081     -0.000643      0.000737
      8.22645      4.09964      7.01866         0.001129      0.000112     -0.001658
      8.13799      5.35146     10.63362         0.000542     -0.000828     -0.000899
      4.60315      7.08813      1.27223        -0.000618     -0.000354     -0.000387
      2.14741      4.04778     -0.16059        -0.001546      0.000111      0.001230
      7.47511      6.21876     14.30735         0.000090     -0.000470     -0.000754
      9.18623      2.88089     13.48541        -0.000330     -0.000825      0.000255
      8.69532      2.53400      2.53699        -0.000049      0.000514      0.000144
     11.81496      6.29651      4.09093        -0.002095     -0.001703     -0.002131
      3.30122     10.50775      0.47169         0.000788      0.001719     -0.000450
      3.26499      2.07597      3.15814        -0.000884     -0.001463     -0.000965
     11.57935      5.88740     14.96168         0.000046     -0.001090      0.000286
     13.80609      8.60918     16.54281         0.000616     -0.000064      0.001085
      7.46948      9.06357      9.45245        -0.000204      0.000562      0.000935
      7.72044      7.82519      5.80453         0.000856      0.000130     -0.000267
     10.42059      8.17978     12.11896        -0.000029     -0.000159      0.000061
     10.13449      9.38918     15.76514        -0.001231      0.000201      0.000435
      6.32303     11.31707      6.58517        -0.000113      0.000511     -0.000123
      4.02373      8.42593      5.10977        -0.001281     -0.000437     -0.000673
      6.73162     10.15531      2.64726        -0.000312      0.000974     -0.001010
      8.45336      6.71038      2.15969         0.002090     -0.001053      0.000058
     10.58419      7.12875      8.24474        -0.000016      0.000451     -0.000764
     13.37110     10.49385      9.25724        -0.000078      0.000411      0.000590
      2.30558      2.97110      6.85251        -0.000004     -0.000038     -0.000360
      5.35919      5.97866      8.16094         0.000394     -0.000163      0.001072
     10.61700      9.80334      3.51351         0.000888      0.001322      0.000523
     13.10920     12.71521      4.84783        -0.000263      0.000929     -0.001194
      6.42325      0.81926     15.44341        -0.000719     -0.000517      0.001420
      9.80613     11.84968     10.87768        -0.000180      0.000321      0.000774
      9.50887     11.96711      0.55515         0.000432      0.001525     -0.000391
      6.09323      1.23275      5.26686        -0.000131      0.001364     -0.001513
      5.07474      3.15786     12.84017        -0.000016     -0.000443      0.000244
      2.69746      0.37769     11.26517        -0.000143     -0.000281      0.001411
      5.42329      2.09226      8.97616         0.000995     -0.000206     -0.000005
     10.36104     10.97154      7.16366         0.000178      0.000803      0.000227
      3.83817      4.48903      2.04346        -0.000781      0.000822     -0.000985
     10.22035      4.40547      9.03423         0.000371      0.000974     -0.000540
      6.88285      3.53936     14.88558         0.000063      0.000600      0.000188
      9.78775      5.55926     12.89988        -0.000150     -0.000334     -0.000249
      5.59415      8.73316      7.44261        -0.000258      0.001349      0.000442
     12.30167      8.55331     14.15950         0.000452     -0.000650      0.000567
      6.17214      7.57929      3.49880        -0.000507      0.001795     -0.000335
      9.05597      9.30485      1.27393        -0.001565     -0.000555      0.000049
      4.32410      0.44289     13.53849        -0.000580      0.000678     -0.000085
     11.39502     12.35836      2.57888        -0.000867     -0.000395      0.000514
      8.12147     11.70002      8.69264         0.000471      0.000022      0.001086
      7.67483      1.34810      7.53396         0.000050      0.000120     -0.000841
     15.00216     11.62152     15.26177        -0.000175      0.002917     -0.000902
      3.32087      5.18144      5.64457         0.003647     -0.007934      0.003537
     12.96221      6.96114      8.74251         0.000543      0.000324     -0.000704
     13.81739      8.84347     10.96730         0.000242     -0.000500     -0.000006
 -----------------------------------------------------------------------------------
    total drift:                                0.001963     -0.003823      0.000138
```

The levels, in eV, are:

```
on the mesh  k = 0.5000 0.5000 0.0000  highest filled 0.0298  lowest empty 3.2052
on the mesh  k = 0.0000 0.5000 0.0000  highest filled 0.0240  lowest empty 3.1851
```

The gap is 3.1851 − 0.0298 = 3.1553 eV.

The table follows the longest of each kind of bond that the unstrained crystal has, which are the contacts within 1.2 times an atom's nearest distance and under 1 Å longer than the sum of the covalent radii, or else under 1.1 times that sum, counting only a cation's distances to anions. Together, the steps are:

| strain (%) | stress (GPa) | energy (meV/atom) | volume (Å³/atom) | space group | gap on the mesh (eV) | longest Ag–Br (Å) | longest Au–Br (Å) | longest K–Br (Å) | longest Y–Br (Å) |
| --- | --- | --- | --- | --- | --- | --- | --- | --- | --- |
| 0.00 | 0.005 | 0.00 | 33.511 | P1 | 3.132 | 2.817 | 2.440 | 3.395 | 2.905 |
| 3.99 | 0.459 | 2.23 | 34.066 | P1 | 3.161 | 2.844 | 2.442 | 3.393 | 2.899 |
| 8.35 | -0.411 | 3.35 | 33.461 | P1 | 3.155 | 2.800 | 2.436 | 3.412 | 2.902 |

In the relaxed steps the other five stresses stay within 0.007 GPa of the unstrained cell's. The first step's rise in stress over its strain is 11.3 GPa, where the elastic tensor, calculated separately, gives 15.3 for a very small one. The work of a step is the mean of stress times volume at its two ends, times its logarithmic strain, summed over the components. Up to step 1 that comes to 1.9 meV per atom, against a rise in energy of 2.2.

The highest stress is 0.46 GPa, at step 1, so the peak lies at a strain between 0.0 and 8.4%. If the curve bends downwards, no step rises by more than the one before it, so the peak is at most 2 × 0.459 − 0.005 = 0.91 GPa. The strength is then 0.46 to 0.91 GPa. At step 2 the bond that has stretched most in proportion, which need not be the longest, is K–Br, from 3.22 Å at rest to 3.24.

### The shear on (0 0 −1) along [1 0 0]

In Cartesian axes the plane's normal is (0.00, 0.00, -1.00), and the side that it faces slides along (1.00, 0.00, 0.00). Each step adds a strain of 5.3% to the last cell. At step 2 the stress fell when the relaxation started from the guess, so that run is set aside, and from that step on the listings are of runs without one.

Step 1:

```
point 1
DAV:  12    -0.105375887238E+04   -0.23152E-05   -0.19156E-05  3080   0.149E-02
   1 F= -.10537589E+04 E0= -.10537589E+04  d E =-.126479E-18
  in kB      -0.38195    -0.46903    -0.43397     0.03536    -0.06884     2.51280
  largest force 16.8 meV/Å
point 2
DAV:   9    -0.105376017674E+04   -0.29952E-05   -0.10326E-05  2312   0.145E-02
   1 F= -.10537602E+04 E0= -.10537602E+04  d E =-.119745E-14
  in kB      -0.46000    -0.42363    -0.43282     0.04066     0.00534     2.76375
  largest force 19.1 meV/Å
point 3
DAV:  12    -0.105376006384E+04   -0.16399E-06   -0.32413E-06  1632   0.118E-02
   1 F= -.10537601E+04 E0= -.10537601E+04  d E =-.114125E-30
  in kB      -0.45937    -0.41052    -0.45353     0.03907     0.02146     2.75709
  largest force 4.0 meV/Å
```

The last point's cell, positions and forces are:

```
  volume of cell :     2013.84
      direct lattice vectors                 reciprocal lattice vectors
    10.908900173 -0.013435631  0.002678315     0.091640596 -0.023018762 -0.002757389
     3.005232711 11.966082716 -0.015628566     0.000105295  0.083530231 -0.009847981
     0.920350138  1.816850798 15.420305076    -0.000015810  0.000088656  0.064840058

 POSITION                                       TOTAL-FORCE (eV/Angst)
 -----------------------------------------------------------------------------------
      1.36845      0.95726      0.90957        -0.000349      0.000625      0.000397
     10.68332      3.55546      3.99880        -0.000300     -0.000699     -0.000253
     12.17474     11.65828     12.33117         0.000676      0.001370      0.000295
     11.78764      2.70741     13.47305         0.000007      0.000450     -0.000444
      2.61911      7.83932     12.12101        -0.001330     -0.000210      0.001902
      5.39953     11.04696     13.25487         0.000283      0.000544      0.000671
      9.03633      1.99881      8.86476        -0.000065      0.000501     -0.000420
     11.16334      4.96678     10.61181        -0.000133     -0.000006      0.000580
      5.15673      5.03282      4.43015         0.000079      0.000405      0.000695
      5.77826      3.26860      0.86754        -0.000345      0.000116      0.000641
      8.26486      4.18336      5.93450        -0.000698      0.000071     -0.001116
      7.65478      5.67818      9.35562        -0.000109      0.000517     -0.000747
      4.61248      7.00289      1.18186        -0.000503     -0.000524      0.000374
      3.23349      5.78622     15.08718         0.000432     -0.000284     -0.000576
      6.45762      7.15439     12.80733        -0.000067     -0.000812      0.000770
      7.95685      3.66625     12.81306        -0.000061      0.000168      0.000591
      9.36834      2.18830      1.54475         0.000124      0.000192      0.000286
     12.44923      6.00383      3.26236        -0.000118      0.001277     -0.001070
      2.68633     10.40788      1.60404        -0.000155     -0.000768     -0.000335
      2.71643      2.30489      3.39698        -0.000621      0.000470     -0.000410
     10.39165      6.65536     14.06299         0.000473     -0.001301      0.000503
     11.49824      7.62973      0.23144        -0.001035     -0.000253      0.001571
      6.34185      9.59128      9.53564         0.001358      0.000305      0.000642
      7.12725      8.00026      6.03215         0.000737     -0.000196      0.000650
      9.71175      8.63910     10.86819        -0.000981     -0.001088     -0.000385
      8.93750     10.20027     14.37648        -0.000337      0.000059     -0.000037
      5.75052     11.57411      6.32839        -0.000105      0.001246     -0.000691
      3.64694      8.68218      4.77515        -0.000129      0.000338     -0.000938
      6.85403      9.98372      2.42357         0.000361      0.000711     -0.000279
      8.31038      6.42057      2.58527        -0.000087     -0.000025      0.000124
     10.55442      7.19985      7.23520        -0.001839     -0.000483      0.000037
     13.40164     10.43769      8.05717         0.001537     -0.000650     -0.000521
      1.24930      3.52857      6.88899        -0.000158      0.000228     -0.000032
      4.33194      6.45006      8.23103         0.001677     -0.000778     -0.000342
     10.56276      9.41887      3.78378         0.000737      0.000657     -0.000483
     12.83921     12.49124      5.20123         0.000124      0.000414      0.000444
      4.78717      2.08175     14.52132         0.000142      0.000406      0.001120
      8.45344     12.51067     11.07512        -0.000319     -0.000159      0.000814
     10.00358     11.31944      0.50039        -0.000516      0.000125     -0.000381
      6.34922      1.16782      4.06935        -0.000627      0.000393     -0.001024
      4.01900      4.16171     11.52031        -0.000489     -0.000043      0.000308
      1.93395      1.28870      9.79553        -0.001139     -0.000315      0.000297
      5.12960      2.58232      7.57195         0.000190     -0.000804     -0.000103
      9.60759     11.05534      7.55742         0.000290      0.000898     -0.000490
      3.59294      4.53416      2.10169         0.001917     -0.000136      0.000116
      9.95372      4.56986      8.17696         0.000753     -0.000476      0.000627
      5.54153      4.69563     13.76052        -0.000118      0.000978     -0.000213
      8.87904      6.12154     11.83186        -0.000037     -0.000159     -0.000035
      4.83021      9.09619      7.28290         0.000193      0.000589     -0.000824
     11.26748      9.22913     13.09859         0.000447     -0.000384     -0.000091
      5.94062      7.61855      3.53971         0.000900      0.000625     -0.000331
      9.23912      8.80130      1.40398        -0.000401     -0.000722     -0.000235
      3.06312      1.53146     12.32949         0.000987      0.000752     -0.000566
     11.54818     11.86755      2.74294        -0.000619      0.000228      0.000683
      7.22439     12.12158      8.64262         0.000725      0.000277     -0.000087
      7.51329      1.51307      6.56505        -0.000920     -0.000251      0.000491
     13.99793     12.10333     14.30286         0.000459     -0.001299     -0.000151
      2.67451      5.47762      5.66391         0.000270     -0.003990     -0.000012
     12.88122      6.97466      7.92256         0.000179      0.000612     -0.001097
     13.41425      9.06200     10.04822        -0.001347      0.000267     -0.000907
 -----------------------------------------------------------------------------------
    total drift:                                0.011996     -0.005275      0.007628
```

The levels, in eV, are:

```
on the mesh  k = 0.0000 0.0000 0.0000  highest filled -0.0075  lowest empty 3.1992
on the mesh  k = 0.0000 0.5000 0.0000  highest filled -0.0098  lowest empty 3.1708
```

The gap is 3.1708 − (-0.0075) = 3.1783 eV.

Step 2:

```
point 1
DAV:  13    -0.105313082182E+04   -0.25162E-05   -0.42124E-06  1968   0.189E-02
   1 F= -.10531308E+04 E0= -.10531308E+04  d E =-.199939E-31
  in kB      -1.49524    -2.87716     7.42032     2.95857     1.53240    15.96394
  largest force 387.0 meV/Å
point 2
DAV:  12    -0.105348645031E+04   -0.19673E-05   -0.28652E-05  3752   0.217E-02
   1 F= -.10534865E+04 E0= -.10534865E+04  d E =-.167601E-18
  in kB       0.53924     0.24424     0.03626    -0.49828    -0.02331     5.77181
  largest force 44.4 meV/Å
point 3
DAV:  10    -0.105350476303E+04    0.14364E-05   -0.19291E-05  3080   0.274E-02
   1 F= -.10535048E+04 E0= -.10535048E+04  d E =-.495478E-15
  in kB      -0.44663    -0.06632    -0.66582    -0.17210    -0.12861     5.03551
  largest force 17.8 meV/Å
point 4
DAV:  10    -0.105351510080E+04    0.32881E-06   -0.28065E-05  3592   0.311E-02
   1 F= -.10535151E+04 E0= -.10535151E+04  d E =-.125244E-29
  in kB      -0.79549    -0.25349    -0.82085     0.03133     0.00080     4.35219
  largest force 14.6 meV/Å
point 5
DAV:  11    -0.105352345877E+04    0.77656E-07   -0.59685E-06  2128   0.159E-02
   1 F= -.10535235E+04 E0= -.10535235E+04  d E =-.451463E-23
  in kB      -0.54257    -0.14992    -0.62182    -0.00703     0.03351     3.75622
  largest force 13.8 meV/Å
point 6
DAV:  10    -0.105353113528E+04    0.38423E-06   -0.23570E-05  3344   0.316E-02
   1 F= -.10535311E+04 E0= -.10535311E+04  d E =-.134903E-20
  in kB      -0.42200    -0.14500    -0.53308    -0.06973     0.00864     3.21504
  largest force 8.2 meV/Å
point 7
DAV:  10    -0.105353774329E+04    0.32078E-06   -0.38829E-06  1984   0.165E-02
   1 F= -.10535377E+04 E0= -.10535377E+04  d E =-.333551E-20
  in kB      -0.40445    -0.17883    -0.44730    -0.03949    -0.01434     2.76250
  largest force 9.5 meV/Å
point 8
DAV:  11    -0.105354528531E+04    0.52718E-06   -0.59175E-06  2208   0.139E-02
   1 F= -.10535453E+04 E0= -.10535453E+04  d E =-.106269E-19
  in kB      -0.44663    -0.14692    -0.48074    -0.03550    -0.01950     2.26170
  largest force 11.1 meV/Å
point 9
DAV:  10    -0.105355308288E+04    0.12317E-06   -0.20142E-05  3200   0.281E-02
   1 F= -.10535531E+04 E0= -.10535531E+04  d E =-.224402E-19
  in kB      -0.46258    -0.13490    -0.54384    -0.04909    -0.00824     1.72499
  largest force 8.8 meV/Å
point 10
DAV:   9    -0.105356108955E+04   -0.18270E-05   -0.70090E-06  2128   0.173E-02
   1 F= -.10535611E+04 E0= -.10535611E+04  d E =-.148089E-19
  in kB      -0.38616    -0.06469    -0.55559    -0.06275     0.00138     1.16649
  largest force 18.1 meV/Å
point 11
DAV:  10    -0.105357093949E+04   -0.41566E-06   -0.39652E-06  1984   0.172E-02
   1 F= -.10535709E+04 E0= -.10535709E+04  d E =-.314944E-19
  in kB      -0.42635    -0.04081    -0.62867    -0.08210     0.01048     0.58028
  largest force 15.7 meV/Å
point 12
DAV:  10    -0.105358122498E+04    0.25936E-05   -0.16254E-05  2760   0.262E-02
   1 F= -.10535812E+04 E0= -.10535812E+04  d E =-.601908E-19
  in kB      -0.46446    -0.05551    -0.64969    -0.07768     0.03343     0.02934
  largest force 9.4 meV/Å
point 13
DAV:  13    -0.105358123116E+04   -0.21981E-05   -0.37197E-06  1992   0.130E-02
   1 F= -.10535812E+04 E0= -.10535812E+04  d E =-.775119E-14
  in kB      -0.42525    -0.01806    -0.61276    -0.07407     0.03451     0.02342
  largest force 10.7 meV/Å
point 14
DAV:  10    -0.105358917684E+04   -0.88156E-06   -0.23898E-05  3400   0.242E-02
   1 F= -.10535892E+04 E0= -.10535892E+04  d E =-.125004E-26
  in kB      -0.53694    -0.15562    -0.67839    -0.06581     0.05004    -0.31932
  largest force 19.4 meV/Å
point 15
DAV:   9    -0.105359867008E+04   -0.25269E-05   -0.63778E-06  2088   0.184E-02
   1 F= -.10535987E+04 E0= -.10535987E+04  d E =-.732100E-24
  in kB      -0.47402    -0.22084    -0.60863    -0.03953     0.02615    -0.85364
  largest force 18.0 meV/Å
point 16
DAV:  10    -0.105360782053E+04   -0.30256E-06   -0.74691E-06  2184   0.234E-02
   1 F= -.10536078E+04 E0= -.10536078E+04  d E =-.228772E-21
  in kB      -0.38571    -0.25002    -0.49703    -0.00697    -0.00248    -1.43788
  largest force 27.5 meV/Å
point 17
DAV:  10    -0.105361382787E+04   -0.25035E-05   -0.18518E-05  3152   0.284E-02
   1 F= -.10536138E+04 E0= -.10536138E+04  d E =-.508189E-20
  in kB      -0.32486    -0.30556    -0.40783     0.04513    -0.01542    -1.98764
  largest force 12.9 meV/Å
```

The last point's cell, positions and forces are:

```
  volume of cell :     2038.67
      direct lattice vectors                 reciprocal lattice vectors
    10.725449280 -0.587376007  0.000749309     0.092350545 -0.016168644  0.002454927
     2.327419590 13.306181464  0.083276197     0.004081318  0.074510150 -0.011341927
     0.000951220  2.155797586 14.162733121    -0.000028884 -0.000437261  0.070674401

 POSITION                                       TOTAL-FORCE (eV/Angst)
 -----------------------------------------------------------------------------------
      1.07807      1.33449      0.79542         0.001045     -0.002040     -0.001963
     10.32848      3.04294      3.75187         0.000105     -0.003677      0.006608
     10.74688     12.30373     11.03996         0.003131      0.000201      0.000183
     10.61231      2.27875     12.08329        -0.001145     -0.000817     -0.002438
      1.66683      9.17774     11.47177         0.000741      0.004400      0.000201
      4.06310     12.64921     12.61726        -0.002142     -0.001862      0.003273
      8.35014      2.13794      8.35799        -0.000943     -0.001189      0.005133
     10.22927      5.40782      9.96638         0.000330     -0.001293      0.001484
      4.53721      5.70701      4.40808         0.001436     -0.002410      0.001618
      5.57624      3.72719      0.97965         0.002403     -0.000160      0.001141
      7.68992      3.98937      5.16960        -0.001541      0.003461     -0.001485
      6.75510      5.81721      8.40657         0.001779      0.000589     -0.001997
      4.08127      7.41627      0.97155         0.004201      0.001670     -0.001585
      2.12298      6.30952     13.67587        -0.000193      0.001317     -0.003970
      5.31166      7.57008     11.56622         0.000556      0.000742     -0.001737
      7.00571      4.14456     11.94901         0.001773     -0.000213     -0.000518
      8.87018      1.79952      1.27931        -0.002736      0.000230     -0.005158
     11.61704      5.62717      2.67073         0.002246      0.009519      0.003007
      2.06729     12.00495      1.80355        -0.001356     -0.002066      0.003546
      2.55659      2.62649      3.27431         0.000443      0.000545      0.005333
      9.13691      7.39906     13.17746        -0.000770      0.000126      0.002320
     10.94281      8.39595      0.44635         0.002195     -0.003016      0.003282
      5.16671     10.82228      9.12877        -0.001693     -0.002271      0.002254
      6.24525      8.95306      5.85136        -0.000626     -0.001019      0.000184
      8.60565      9.05273      9.75073         0.000950      0.002321     -0.001766
      7.49130     10.88958     13.01109         0.002954     -0.000674      0.001908
      4.71259     12.44959      5.69995         0.000059      0.001112     -0.002750
      2.78108      9.22745      4.32034         0.002211      0.001656     -0.003733
      6.03608     10.59166      2.10140         0.000387     -0.003068     -0.000650
      7.70561      7.13102      2.62557        -0.001455      0.011605     -0.001899
      9.67275      7.26933      6.37089        -0.000438      0.000529     -0.005523
     12.07083     10.76298      7.16087        -0.001043     -0.000029     -0.004657
      0.85611      4.29874      6.63500        -0.003071     -0.000144     -0.001261
      3.48713      7.47813      8.04834        -0.002166     -0.000984      0.001188
      9.65267     10.32509      3.71774        -0.002943     -0.006075      0.000195
      9.33595      0.24871      4.98194         0.000228     -0.000499      0.005943
      3.78376      2.58793     13.64414         0.001472     -0.003107      0.003982
      7.07411     14.01380     10.48870        -0.001107     -0.000632      0.000071
      9.23446     11.94728      0.22695        -0.000280      0.000463     -0.002580
      5.87648      0.69081      3.56937        -0.001428      0.001090     -0.000248
      3.14608      4.31729     10.38311         0.000928      0.001188     -0.004119
      3.59591     14.44255      8.90080         0.000460     -0.000244      0.000874
      4.48945      2.40462      6.80642        -0.002327      0.001293     -0.000104
      8.49626     12.28215      7.28027         0.000211     -0.000273      0.003240
      3.25415      4.91844      1.98399         0.003345     -0.001008      0.000117
      9.15702      4.68937      7.51284         0.000433      0.001064     -0.000235
      4.50214      5.12334     12.65356         0.001432     -0.000103     -0.000345
      7.84125      6.59342     10.87672         0.000895      0.000871     -0.000771
      3.81378     10.03047      6.83959        -0.000756     -0.000432     -0.000702
      9.96202      9.92308     12.04463         0.000886      0.001178      0.001499
      5.24794      8.25764      3.35156         0.000784     -0.003335      0.003171
      8.50661      9.47964      1.31547         0.000880      0.000582     -0.000992
      2.26969      1.72258     11.35982         0.000821      0.000521     -0.004024
     10.51700     12.76356      2.57082        -0.001566      0.000854      0.001916
      5.98279     13.29221      8.05490        -0.001745     -0.001149      0.002124
      6.95309      1.37621      6.04376         0.002787     -0.000597     -0.001810
     12.30456     13.04078     13.20419        -0.006554      0.000645      0.001631
      1.90621      6.35839      5.17443        -0.005825     -0.003702     -0.010872
     11.88435      7.25681      7.41474         0.001233     -0.001473      0.001569
     12.17543      9.61086      9.28411         0.000111     -0.000212      0.000896
 -----------------------------------------------------------------------------------
    total drift:                                0.006768     -0.008311      0.003652
```

The levels, in eV, are:

```
on the mesh  k = 0.5000 0.5000 0.0000  highest filled -0.0574  lowest empty 3.0871
on the mesh  k = 0.0000 0.0000 0.0000  highest filled -0.0599  lowest empty 3.0696
```

The gap is 3.0696 − (-0.0574) = 3.1270 eV.

The table follows the longest of each kind of bond that the unstrained crystal has, which are the contacts within 1.2 times an atom's nearest distance and under 1 Å longer than the sum of the covalent radii, or else under 1.1 times that sum, counting only a cation's distances to anions. Together, the steps are:

| strain (%) | stress (GPa) | energy (meV/atom) | volume (Å³/atom) | space group | gap on the mesh (eV) | longest Ag–Br (Å) | longest Au–Br (Å) | longest K–Br (Å) | longest Y–Br (Å) |
| --- | --- | --- | --- | --- | --- | --- | --- | --- | --- |
| 0.00 | 0.001 | 0.00 | 33.511 | P1 | 3.132 | 2.817 | 2.440 | 3.395 | 2.905 |
| 5.33 | 0.276 | 1.59 | 33.564 | P1 | 3.178 | 2.820 | 2.440 | 3.393 | 2.913 |
| 10.44 | -0.199 | 4.02 | 33.978 | P1 | 3.127 | 2.856 | 2.446 | 3.268 | 2.908 |

In the relaxed steps the other five stresses stay within 0.011 GPa of the unstrained cell's. The first step's rise in stress over its strain is 5.2 GPa, where the elastic tensor, calculated separately, gives 5.3 for a very small one. The work of a step is the mean of stress times volume at its two ends, times its logarithmic strain, summed over the components. Up to step 1 that comes to 1.5 meV per atom, against a rise in energy of 1.6.

The highest stress is 0.28 GPa, at step 1, so the peak lies at a strain between 0.0 and 10.4%. If the curve bends downwards, no step rises by more than the one before it, so the peak is at most 2 × 0.276 − 0.001 = 0.55 GPa. The strength is then 0.28 to 0.55 GPa. At step 2 the bond that has stretched most in proportion, which need not be the longest, is Ag–Br, from 2.82 Å at rest to 2.86.

### All the loads

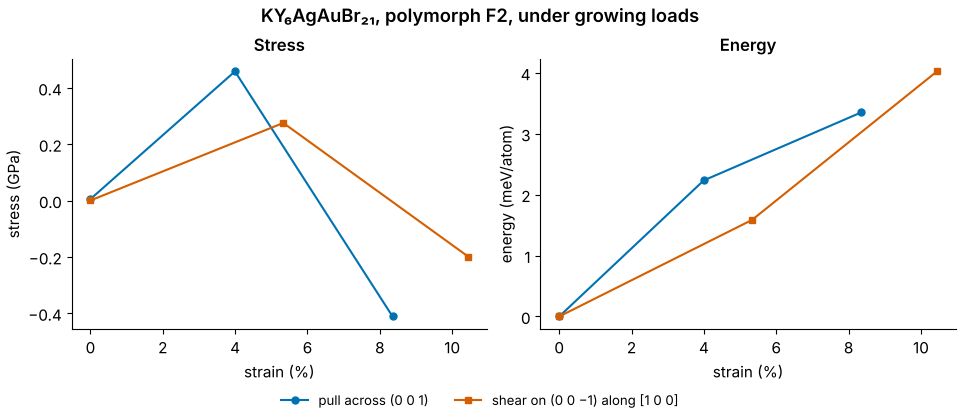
The stress (left) and the energy (right) of polymorph F2 along each load, with the other strains and the atoms relaxed at every step. A curve's peak, which lies near its highest point, is its ideal strength.

These strengths are for a perfect crystal at 0 K, with its symmetry kept, and along these loads alone. The weakest direction may be another, and vibrations and flaws would lower them all. Their ranges come from the steps' size alone, and leave out the k-mesh and the functional's error.
